# Simulated properties of Ta5Sb4As5Se8N18, polymorph S2

The nominal charges in Ta5Sb4As5Se8N18 are Ta +5, Sb +5, As +5, Se -2 and N -3. A structure search gave the polymorphs and their orderings their names. “The learned potential” is the interatomic potential of that search. PET-MAD and PET-OMat are open learned potentials, and are named wherever they're used. These logs supplement a report on the compound, whose other calculations supply the inputs that aren't derived here.

S2, an ordered state, as relaxed in r²SCAN+rVV10 with no U, in fractional coordinates:
P1; a 3.546, b 11.712, c 21.527, α 96.3, β 93.2, γ 98.7
Ta 0.157 0.948 0.802
Ta 0.503 0.630 0.819
Ta 0.879 0.435 0.743
Ta 0.346 0.300 0.842
Ta 0.730 0.134 0.747
Sb 0.314 0.008 0.173
Sb 0.067 0.621 0.019
Sb 0.641 0.643 0.208
Sb 0.729 0.023 0.905
As 0.239 0.213 0.659
As 0.727 0.945 0.015
As 0.310 0.081 0.058
As 0.984 0.419 0.073
As 0.515 0.428 0.151
Se 0.344 0.431 0.648
Se 0.903 0.159 0.212
Se 0.480 0.512 0.923
Se 0.137 0.990 0.683
Se 0.101 0.779 0.886
Se 0.850 0.247 0.931
Se 0.565 0.800 0.749
Se 0.655 0.736 0.106
N 0.441 0.024 0.362
N 0.007 0.689 0.612
N 0.570 0.513 0.469
N 0.830 0.300 0.796
N 0.542 0.337 0.337
N 0.276 0.950 0.331
N 0.973 0.601 0.776
N 0.204 0.182 0.485
N 0.402 0.448 0.791
N 0.077 0.239 0.455
N 0.693 0.933 0.491
N 0.185 0.665 0.369
N 0.102 0.721 0.408
N 0.620 0.963 0.538
N 0.593 0.420 0.317
N 0.713 0.463 0.501
N 0.131 0.717 0.569
N 0.249 0.130 0.806
Ta has 5 to 7 Se/N at 1.97–2.84 Å; Sb has 1 to 4 Se at 2.55–2.89 Å; As has 0 or 2 Se at 2.57–2.69 Å; N–N contacts of 1.10 Å; As–As contacts of 2.43–2.47 Å.
By those neighbours, the Ta polyhedra share corners and edges with one another and form sheets; the Sb polyhedra share corners and edges with one another and form isolated groups and chains; no two As share an anion. All the bonds between cations and anions together form isolated groups, chains and sheets.

A calculation below may use another cell or other axes, or relax the structure again.

## Charges and bonding of Ta5Sb4As5Se8N18 in polymorph S2

It is one ordered structure, in space group P1.

Bader's analysis divides space at the surfaces across which the electron density has no gradient, so that each nucleus has a basin. The basins were found in the density of all electrons, rebuilt from the projector-augmented waves, with the weights of Yu and Trinkle in critic2. The smooth valence density was then added up in them, since a grid can't resolve the cusps at the nuclei.

The cell has 40 atoms, and these vectors in Å, which fix the axes x, y and z and all fractional coordinates: a₁ = (3.5459, -0.0001, 0.0001); a₂ = (-1.7680, 11.5773, 0.0028); a₃ = (-1.2152, -2.5703, 21.3380). The density is that of r²SCAN+rVV10 in VASP at 600 eV, on a 10×3×2 mesh of k-points, and is tabulated on a grid of 54×180×320 points.

```
       N       E                     dE             d eps       ncg     rms          rms(c)
DAV:   1    -0.716131314142E+03   -0.71613E+03   -0.13618E+01 23920   0.222E+01    0.738E+01
DAV:   2    -0.715624005426E+03    0.50731E+00   -0.22636E+00 24256   0.125E+01    0.518E+01
DAV:   3    -0.716373579747E+03   -0.74957E+00   -0.24038E+00 23688   0.143E+01    0.112E+01
DAV:   4    -0.715568527261E+03    0.80505E+00   -0.74084E-01 24800   0.926E+00    0.991E-01
DAV:   5    -0.715615005012E+03   -0.46478E-01   -0.32253E-01 25432   0.279E+00    0.197E+00
DAV:   6    -0.715616821696E+03   -0.18167E-02   -0.59668E-02 25776   0.121E+00    0.607E-01
DAV:   7    -0.715616776688E+03    0.45007E-04   -0.10540E-02 25584   0.677E-01    0.261E-01
DAV:   8    -0.715617034591E+03   -0.25790E-03   -0.42332E-03 24720   0.358E-01    0.208E-01
DAV:   9    -0.715617105484E+03   -0.70893E-04   -0.14125E-03 23160   0.207E-01    0.586E-02
DAV:  10    -0.715617141382E+03   -0.35897E-04   -0.48766E-04 15960   0.151E-01    0.296E-02
DAV:  11    -0.715617156009E+03   -0.14628E-04   -0.18732E-04 13744   0.889E-02    0.180E-02
DAV:  12    -0.715617165411E+03   -0.94018E-05   -0.12503E-04 13480   0.744E-02    0.757E-03
DAV:  13    -0.715617168375E+03   -0.29639E-05   -0.43165E-05 12576   0.665E-02
   1 F= -.71561717E+03 E0= -.71560868E+03  d E =-.169747E-01
```

This is critic2's table, with the atoms in order of atomic number. Volumes are in bohr³, each of 0.14818 Å³. The last column has the valence electrons in each basin, and the columns cp, ncp and mult, which label the sites, aren't used. Nor are Pop and Lap, the sums of the whole density and its Laplacian, which the cusps spoil.

```
* Integrated atomic properties
# Integrable properties 1 to 4
# Id   cp   ncp   Name  Z   mult     Volume            Pop             Lap          electrons
  1    1    1      N    7   --   1.37662795E+02  6.98102684E+00  1.83914808E-03  4.99052559E+00
  2    2    2      N    7   --   1.19014205E+02  6.99166178E+00 -2.41500308E-01  4.99071477E+00
  3    3    3      N    7   --   1.32754250E+02  7.03948353E+00  3.32951272E-01  5.03555930E+00
  4    4    4      N    7   --   7.21885030E+01  8.62005250E+00 -3.48204757E-01  6.56624579E+00
  5    5    5      N    7   --   1.36672422E+02  6.98537301E+00 -2.05436427E-01  5.00124694E+00
  6    6    6      N    7   --   1.45944347E+02  7.11313874E+00  5.12125368E-01  5.02797753E+00
  7    7    7      N    7   --   9.08938348E+01  8.42716316E+00 -1.06880031E-01  6.42197277E+00
  8    8    8      N    7   --   1.33230691E+02  7.02322970E+00 -1.01210374E-01  4.98919956E+00
  9    9    9      N    7   --   7.28412075E+01  8.54482514E+00 -8.11524869E-01  6.52091227E+00
  10   10   10     N    7   --   1.33120223E+02  7.02055251E+00 -7.76869915E-02  5.01882722E+00
  11   11   11     N    7   --   1.36089210E+02  7.02095755E+00  1.30203164E-02  5.00949346E+00
  12   12   12     N    7   --   1.35019146E+02  7.07857809E+00 -1.03094386E-01  5.03562581E+00
  13   13   13     N    7   --   1.36418543E+02  6.95305655E+00 -4.74348727E-02  4.97515628E+00
  14   14   14     N    7   --   1.27870609E+02  6.98970707E+00  3.48012628E-02  5.00133956E+00
  15   15   15     N    7   --   1.35927037E+02  7.00171066E+00  6.19408129E-02  5.01737401E+00
  16   16   16     N    7   --   1.24294254E+02  6.94559652E+00 -3.53809286E-02  4.97561346E+00
  17   17   17     N    7   --   1.37339838E+02  7.08445576E+00 -5.38359726E-02  5.03286332E+00
  18   18   18     N    7   --   7.63565138E+01  8.56713595E+00 -2.65504428E-02  6.56710699E+00
  19   19   19     As   33  --   1.98770882E+02  3.38872256E+01  8.53798817E-01  1.52778650E+01
  20   20   20     As   33  --   1.63747268E+02  3.34166953E+01  1.93497827E-01  1.50397817E+01
  21   21   21     As   33  --   1.84670451E+02  3.17476161E+01  5.56283593E-02  1.50976233E+01
  22   22   22     As   33  --   1.81489274E+02  3.23961995E+01 -5.50543031E-02  1.50668709E+01
  23   23   23     As   33  --   1.92371946E+02  3.57246982E+01 -4.27071124E-01  1.51003301E+01
  24   24   24     Se   34  --   2.31663123E+02  3.31712968E+01 -2.16269443E-01  6.73121896E+00
  25   25   25     Se   34  --   2.47615607E+02  3.37209194E+01  4.43510337E-01  6.57576893E+00
  26   26   26     Se   34  --   1.86591448E+02  3.64268687E+01 -1.83882022E-01  6.82294614E+00
  27   27   27     Se   34  --   1.89412572E+02  3.34201786E+01  2.37001602E-01  6.70517820E+00
  28   28   28     Se   34  --   1.80628977E+02  3.33390470E+01  1.45095796E-01  6.88882399E+00
  29   29   29     Se   34  --   1.90720487E+02  3.43543536E+01 -5.90994216E-03  6.73239491E+00
  30   30   30     Se   34  --   1.79252959E+02  3.36775106E+01 -2.36035239E-01  6.73266860E+00
  31   31   31     Se   34  --   1.90382106E+02  3.32922163E+01 -7.25845899E-02  6.63752123E+00
  32   32   32     Sb   51  --   2.01832533E+02  4.86800515E+01 -4.26689456E-01  1.42571190E+01
  33   33   33     Sb   51  --   1.64592387E+02  4.90054717E+01 -3.09854356E-01  1.41938337E+01
  34   34   34     Sb   51  --   2.67218593E+02  4.86332059E+01  6.91881487E-02  1.45650019E+01
  35   35   35     Sb   51  --   1.60998669E+02  4.89196916E+01  2.90903607E-01  1.47536186E+01
  36   36   36     Ta   73  --   9.44052516E+01  6.56082541E+01 -1.44881838E-01  1.14551392E+01
  37   37   37     Ta   73  --   7.99416505E+01  7.01663183E+01  8.03442167E-01  1.07347273E+01
  38   38   38     Ta   73  --   7.69023906E+01  6.48125369E+01 -6.70486468E-03  1.06297333E+01
  39   39   39     Ta   73  --   7.53157429E+01  6.85236748E+01  3.57821385E-02  1.06287058E+01
  40   40   40     Ta   73  --   8.92482659E+01  6.97204998E+01  1.59150558E-01  1.11953756E+01
------------------------------------------------------------------------------------------------
  Sum                            5.91141021E+03  1.10503224E+03  2.06450135E-11  3.38000001E+02
```

critic2 took 12.2 s, reading the grids included, with 16 threads (AMD EPYC).

The basins hold 338.000 of the cell's 338 valence electrons, and fill 875.98 of its 875.98 Å³. An atom's charge is the valence count that the calculation gives it, less the electrons N in its basin. Its radius is that of a sphere of the basin's volume.

| Site | Atoms | Fractional position | Valence | N | Charge (e) | Volume (Å³) | Radius (Å) |
| --- | --- | --- | --- | --- | --- | --- | --- |
| Ta1 | 1 | 0.157 0.948 0.802 | 13 | 11.455 | +1.545 | 13.99 | 1.49 |
| Ta2 | 1 | 0.503 0.630 0.819 | 13 | 10.735 | +2.265 | 11.85 | 1.41 |
| Ta3 | 1 | 0.879 0.435 0.743 | 13 | 10.630 | +2.370 | 11.40 | 1.40 |
| Ta4 | 1 | 0.346 0.300 0.842 | 13 | 10.629 | +2.371 | 11.16 | 1.39 |
| Ta5 | 1 | 0.730 0.134 0.747 | 13 | 11.195 | +1.805 | 13.23 | 1.47 |
| Sb1 | 1 | 0.314 0.008 0.173 | 15 | 14.257 | +0.743 | 29.91 | 1.93 |
| Sb2 | 1 | 0.067 0.621 0.019 | 15 | 14.194 | +0.806 | 24.39 | 1.80 |
| Sb3 | 1 | 0.641 0.643 0.208 | 15 | 14.565 | +0.435 | 39.60 | 2.11 |
| Sb4 | 1 | 0.729 0.023 0.905 | 15 | 14.754 | +0.246 | 23.86 | 1.79 |
| As1 | 1 | 0.239 0.213 0.659 | 15 | 15.278 | -0.278 | 29.45 | 1.92 |
| As2 | 1 | 0.727 0.945 0.015 | 15 | 15.040 | -0.040 | 24.26 | 1.80 |
| As3 | 1 | 0.310 0.081 0.058 | 15 | 15.098 | -0.098 | 27.37 | 1.87 |
| As4 | 1 | 0.984 0.419 0.073 | 15 | 15.067 | -0.067 | 26.89 | 1.86 |
| As5 | 1 | 0.515 0.428 0.151 | 15 | 15.100 | -0.100 | 28.51 | 1.90 |
| Se1 | 1 | 0.344 0.431 0.648 | 6 | 6.731 | -0.731 | 34.33 | 2.02 |
| Se2 | 1 | 0.903 0.159 0.212 | 6 | 6.576 | -0.576 | 36.69 | 2.06 |
| Se3 | 1 | 0.480 0.512 0.923 | 6 | 6.823 | -0.823 | 27.65 | 1.88 |
| Se4 | 1 | 0.137 0.990 0.683 | 6 | 6.705 | -0.705 | 28.07 | 1.89 |
| Se5 | 1 | 0.101 0.779 0.886 | 6 | 6.889 | -0.889 | 26.77 | 1.86 |
| Se6 | 1 | 0.850 0.247 0.931 | 6 | 6.732 | -0.732 | 28.26 | 1.89 |
| Se7 | 1 | 0.565 0.800 0.749 | 6 | 6.733 | -0.733 | 26.56 | 1.85 |
| Se8 | 1 | 0.655 0.736 0.106 | 6 | 6.638 | -0.638 | 28.21 | 1.89 |
| N1 | 1 | 0.441 0.024 0.362 | 5 | 4.990 | +0.010 | 20.40 | 1.70 |
| N2 | 1 | 0.007 0.689 0.612 | 5 | 4.991 | +0.009 | 17.64 | 1.61 |
| N3 | 1 | 0.570 0.513 0.469 | 5 | 5.036 | -0.036 | 19.67 | 1.67 |
| N4 | 1 | 0.830 0.300 0.796 | 5 | 6.566 | -1.566 | 10.70 | 1.37 |
| N5 | 1 | 0.542 0.337 0.337 | 5 | 5.001 | -0.001 | 20.25 | 1.69 |
| N6 | 1 | 0.276 0.950 0.331 | 5 | 5.028 | -0.028 | 21.63 | 1.73 |
| N7 | 1 | 0.973 0.601 0.776 | 5 | 6.422 | -1.422 | 13.47 | 1.48 |
| N8 | 1 | 0.204 0.182 0.485 | 5 | 4.989 | +0.011 | 19.74 | 1.68 |
| N9 | 1 | 0.402 0.448 0.791 | 5 | 6.521 | -1.521 | 10.79 | 1.37 |
| N10 | 1 | 0.077 0.239 0.455 | 5 | 5.019 | -0.019 | 19.73 | 1.68 |
| N11 | 1 | 0.693 0.933 0.491 | 5 | 5.010 | -0.010 | 20.17 | 1.69 |
| N12 | 1 | 0.185 0.665 0.369 | 5 | 5.036 | -0.036 | 20.01 | 1.68 |
| N13 | 1 | 0.102 0.721 0.408 | 5 | 4.975 | +0.025 | 20.22 | 1.69 |
| N14 | 1 | 0.620 0.963 0.538 | 5 | 5.001 | -0.001 | 18.95 | 1.65 |
| N15 | 1 | 0.593 0.420 0.317 | 5 | 5.017 | -0.017 | 20.14 | 1.69 |
| N16 | 1 | 0.713 0.463 0.501 | 5 | 4.976 | +0.024 | 18.42 | 1.64 |
| N17 | 1 | 0.131 0.717 0.569 | 5 | 5.033 | -0.033 | 20.35 | 1.69 |
| N18 | 1 | 0.249 0.130 0.806 | 5 | 6.567 | -1.567 | 11.31 | 1.39 |

For an error bar the charges were found again in r²SCAN with lighter settings: 500 eV, a 7×2×1 mesh, a grid of 48×144×256 points and no rVV10.

```
* Integrated atomic properties
# Integrable properties 1 to 4
# Id   cp   ncp   Name  Z   mult     Volume            Pop             Lap          electrons
  1    1    1      N    7   --   1.37513372E+02  6.93017510E+00  2.55678681E-01  4.98288506E+00
  2    2    2      N    7   --   1.19960876E+02  7.03160259E+00  9.97900517E-02  5.06112385E+00
  3    3    3      N    7   --   1.31655122E+02  6.98710902E+00  1.38919311E-01  4.97202961E+00
  4    4    4      N    7   --   7.21566201E+01  8.63485669E+00 -4.76959817E-01  6.56347495E+00
  5    5    5      N    7   --   1.36994102E+02  7.00780864E+00 -1.92493047E-01  5.01635389E+00
  6    6    6      N    7   --   1.46058472E+02  7.06616814E+00  1.28945724E+00  5.03478748E+00
  7    7    7      N    7   --   9.09039446E+01  8.38189892E+00 -9.26223656E-01  6.42142673E+00
  8    8    8      N    7   --   1.33604650E+02  7.09696422E+00  1.83459136E-02  5.02291497E+00
  9    9    9      N    7   --   7.26036913E+01  8.47507051E+00  1.25120914E+00  6.51661302E+00
  10   10   10     N    7   --   1.32887894E+02  6.92538987E+00 -2.41054984E-01  4.98528720E+00
  11   11   11     N    7   --   1.35849216E+02  6.95052452E+00  5.72495732E-02  5.00233976E+00
  12   12   12     N    7   --   1.34558989E+02  7.01449221E+00  1.43742803E-01  5.02443999E+00
  13   13   13     N    7   --   1.36816429E+02  6.95909944E+00 -7.01635272E-02  4.98624800E+00
  14   14   14     N    7   --   1.28093099E+02  6.98486964E+00  1.00295270E-01  5.00836278E+00
  15   15   15     N    7   --   1.35500824E+02  6.96290971E+00 -1.28759420E-01  5.00132755E+00
  16   16   16     N    7   --   1.25381608E+02  7.00694931E+00 -1.60575368E-01  5.03900692E+00
  17   17   17     N    7   --   1.36281124E+02  6.95406709E+00  6.84826551E-02  4.96164223E+00
  18   18   18     N    7   --   7.60049480E+01  8.56011124E+00 -9.69678629E-01  6.56187113E+00
  19   19   19     As   33  --   1.98183737E+02  3.18136487E+01  2.05161054E-01  1.52715229E+01
  20   20   20     As   33  --   1.63424444E+02  3.93552116E+01  5.24777142E-01  1.50323354E+01
  21   21   21     As   33  --   1.84559404E+02  3.30421534E+01 -3.55316229E-01  1.50955810E+01
  22   22   22     As   33  --   1.81751019E+02  3.15382785E+01 -2.60062270E-01  1.50752482E+01
  23   23   23     As   33  --   1.92394108E+02  3.15196168E+01  4.06026056E-01  1.50997242E+01
  24   24   24     Se   34  --   2.31390359E+02  3.37723552E+01  1.90104138E-01  6.72584209E+00
  25   25   25     Se   34  --   2.47758998E+02  3.31071978E+01 -3.34203211E-01  6.57357794E+00
  26   26   26     Se   34  --   1.86790293E+02  3.54353782E+01 -9.48166198E-01  6.83215642E+00
  27   27   27     Se   34  --   1.88771264E+02  3.31937051E+01 -1.95242769E-01  6.69328898E+00
  28   28   28     Se   34  --   1.80140872E+02  3.45557332E+01 -1.10276256E-01  6.87935435E+00
  29   29   29     Se   34  --   1.90128318E+02  3.30708122E+01  2.16757418E-01  6.71934162E+00
  30   30   30     Se   34  --   1.79049665E+02  3.59787425E+01  5.92850764E-01  6.72778795E+00
  31   31   31     Se   34  --   1.90607313E+02  3.37640073E+01 -5.41254545E-02  6.64556617E+00
  32   32   32     Sb   51  --   2.01449440E+02  5.32604849E+01 -9.84885255E-01  1.42511024E+01
  33   33   33     Sb   51  --   1.64732807E+02  4.77885564E+01 -1.36713054E-01  1.41972409E+01
  34   34   34     Sb   51  --   2.68264366E+02  4.82469567E+01 -5.30532742E-02  1.45899045E+01
  35   35   35     Sb   51  --   1.61121405E+02  4.88996703E+01  1.18294312E-01  1.47508892E+01
  36   36   36     Ta   73  --   9.44677639E+01  6.44755671E+01  5.22734519E-01  1.14543516E+01
  37   37   37     Ta   73  --   8.03175425E+01  6.77850657E+01 -1.36208283E+00  1.07397712E+01
  38   38   38     Ta   73  --   7.74501952E+01  6.92840111E+01  7.75508220E-01  1.06379995E+01
  39   39   39     Ta   73  --   7.55555910E+01  6.40887646E+01  7.64295808E-01  1.06328938E+01
  40   40   40     Ta   73  --   9.02763283E+01  7.45071327E+01  2.20355185E-01  1.12123848E+01
------------------------------------------------------------------------------------------------
  Sum                            5.91141021E+03  1.11041312E+03  8.38257241E-12  3.38000000E+02
```

critic2 took 6.9 s, reading the grids included, with 16 threads (AMD EPYC).

The error bar is the size of the change in each element's mean. It covers the settings, but neither the functional nor the choice of how to divide space.

| Element | First run (e) | Lighter settings (e) | ± |
| --- | --- | --- | --- |
| Ta | +2.071 | +2.064 | 0.007 |
| Sb | +0.558 | +0.553 | 0.005 |
| As | -0.117 | -0.115 | 0.002 |
| Se | -0.728 | -0.725 | 0.004 |
| N | -0.343 | -0.342 | 0.001 |

Hirshfeld's rule divides space otherwise. It shares the density at each point among the atoms in proportion to their free, neutral densities, and usually gives smaller charges. Here it was applied to the smooth valence density of the first run.

```
* Integrated atomic properties
# Integrable properties 1 to 4
# Id   cp   ncp   Name  Z   mult     Volume            Pop             Lap          electrons
  1    1    1      N    7   --   1.38668874E+02  6.98149111E+00 -6.06446112E-04  4.99096815E+00
  2    2    2      N    7   --   1.17778907E+02  6.99527603E+00 -9.14799329E-02  4.99417571E+00
  3    3    3      N    7   --   1.29776123E+02  7.01160746E+00 -2.82682994E-02  5.00764165E+00
  4    4    4      N    7   --   4.50722948E+01  7.40421185E+00 -1.77310996E+00  5.32901531E+00
  5    5    5      N    7   --   1.36984548E+02  6.97663799E+00 -2.26989746E-02  4.99241802E+00
  6    6    6      N    7   --   1.40036098E+02  7.09426516E+00 -1.07315009E-01  5.00909640E+00
  7    7    7      N    7   --   5.64634370E+01  7.34992930E+00 -1.59762882E+00  5.32423663E+00
  8    8    8      N    7   --   1.31833121E+02  7.03201831E+00 -3.50752453E-02  4.99804459E+00
  9    9    9      N    7   --   4.64183393E+01  7.37031604E+00 -1.81563437E+00  5.32800964E+00
  10   10   10     N    7   --   1.33000201E+02  7.00617668E+00 -1.17227931E-03  5.00442147E+00
  11   11   11     N    7   --   1.35095112E+02  7.01892311E+00 -8.07446512E-03  5.00746080E+00
  12   12   12     N    7   --   1.32092434E+02  7.05138579E+00 -7.41521880E-02  5.00841713E+00
  13   13   13     N    7   --   1.37775428E+02  6.97113799E+00  1.87411839E-02  4.99325570E+00
  14   14   14     N    7   --   1.26974796E+02  6.98278138E+00 -5.16241042E-02  4.99434520E+00
  15   15   15     N    7   --   1.30320552E+02  6.98712493E+00 -1.07723607E-01  5.00284344E+00
  16   16   16     N    7   --   1.24973085E+02  6.96544702E+00 -2.21968875E-02  4.99543568E+00
  17   17   17     N    7   --   1.33341388E+02  7.05956854E+00 -4.34359797E-02  5.00789444E+00
  18   18   18     N    7   --   4.83516855E+01  7.33130430E+00 -1.87639801E+00  5.31515641E+00
  19   19   19     As   33  --   1.89614047E+02  3.36379491E+01 -6.46996742E-02  1.49824329E+01
  20   20   20     As   33  --   1.63590838E+02  3.33826393E+01 -1.98265243E-02  1.49896762E+01
  21   21   21     As   33  --   1.81225218E+02  3.16716351E+01 -4.91773105E-02  1.50092478E+01
  22   22   22     As   33  --   1.80128245E+02  3.23454341E+01 -1.15806387E-02  1.50048649E+01
  23   23   23     As   33  --   1.91753720E+02  3.56571292E+01 -3.48674448E-02  1.50200884E+01
  24   24   24     Se   34  --   2.01298829E+02  3.25507009E+01 -6.00675042E-01  6.13853347E+00
  25   25   25     Se   34  --   2.18684902E+02  3.32774296E+01 -4.89258072E-01  6.15021021E+00
  26   26   26     Se   34  --   1.52143378E+02  3.57440697E+01 -8.68100057E-01  6.16024183E+00
  27   27   27     Se   34  --   1.70420330E+02  3.27684103E+01 -6.02219815E-01  6.08387610E+00
  28   28   28     Se   34  --   1.49139958E+02  3.26102522E+01 -9.02594313E-01  6.18191310E+00
  29   29   29     Se   34  --   1.63669184E+02  3.37208227E+01 -7.35587416E-01  6.12156465E+00
  30   30   30     Se   34  --   1.56158634E+02  3.30235188E+01 -6.12916612E-01  6.10330884E+00
  31   31   31     Se   34  --   1.65299325E+02  3.27794911E+01 -7.22021679E-01  6.14563122E+00
  32   32   32     Sb   51  --   2.37167817E+02  4.92472741E+01  7.25340733E-01  1.48178203E+01
  33   33   33     Sb   51  --   1.95026321E+02  4.96031806E+01  8.40819169E-01  1.47839036E+01
  34   34   34     Sb   51  --   2.91359054E+02  4.89522191E+01  5.00798745E-01  1.48873120E+01
  35   35   35     Sb   51  --   1.68014393E+02  4.90113367E+01  4.35228054E-01  1.48455350E+01
  36   36   36     Ta   73  --   1.38377738E+02  6.70177948E+01  1.44071883E+00  1.28429639E+01
  37   37   37     Ta   73  --   1.44536174E+02  7.20155907E+01  2.41978206E+00  1.25739733E+01
  38   38   38     Ta   73  --   1.42003731E+02  6.67212261E+01  2.53365327E+00  1.25502102E+01
  39   39   39     Ta   73  --   1.33152381E+02  7.04417004E+01  2.57538672E+00  1.25504185E+01
  40   40   40     Ta   73  --   1.33689569E+02  7.12628273E+01  1.87965040E+00  1.27534383E+01
------------------------------------------------------------------------------------------------
  Sum                            5.91141021E+03  1.10503224E+03 -9.46438039E-10  3.38000001E+02
```

critic2 took 18.6 s, reading the grids included, with 16 threads (AMD EPYC).

| Element | Valence | Mean N | Hirshfeld charge (e) | Bader charge (e) |
| --- | --- | --- | --- | --- |
| Ta | 13 | 12.654 | +0.346 | +2.071 |
| Sb | 15 | 14.834 | +0.166 | +0.558 |
| As | 15 | 15.001 | -0.001 | -0.117 |
| Se | 6 | 6.136 | -0.136 | -0.728 |
| N | 5 | 5.072 | -0.072 | -0.343 |

The nominal charges are oxidation states that were assumed with the composition, and not calculated, so they need not be this structure's. Against them the mean Bader charges are Ta +2.07 for +5 (41%), Sb +0.56 for +5 (11%), As -0.12 for +5 (the opposite sign), Se -0.73 for -2 (36%) and N -0.34 for -3 (11%).

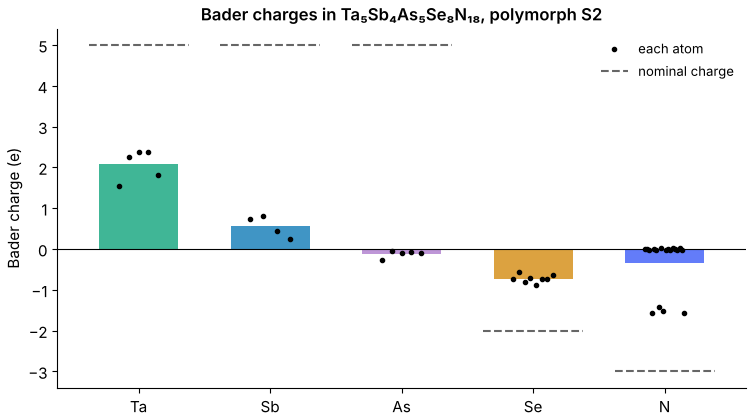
The Bader charge of each atom (dots) and each element's mean (bars), with the assumed nominal charges (dashed).

Neighbours are pairs with no third atom in the sphere that they span, and within 1.2 times either atom's nearest distance, with each distance scaled by the two covalent radii. A contact with under a fifth of the density of the densest one between the same elements is left out, as is one whose line dips twice. Along each pair's straight line the density of all electrons was interpolated, and its least value found. That lies close to the bond critical point of an unbent bond. It is low where closed shells touch, and higher where electrons are shared. Its place divides the distance into two radii.

| Pair | Distance (Å) | In the cell | Least density (e/Å³) | First radius (Å) | Second radius (Å) |
| --- | --- | --- | --- | --- | --- |
| N10–N8 | 1.097 | 1 | 4.814 | 0.55 | 0.55 |
| N12–N13 | 1.097 | 1 | 4.814 | 0.55 | 0.55 |
| N16–N3 | 1.097 | 1 | 4.814 | 0.55 | 0.55 |
| N1–N6 | 1.098 | 1 | 4.810 | 0.55 | 0.55 |
| N11–N14 | 1.098 | 1 | 4.812 | 0.55 | 0.55 |
| N15–N5 | 1.098 | 1 | 4.806 | 0.55 | 0.55 |
| N17–N2 | 1.098 | 1 | 4.807 | 0.55 | 0.55 |
| Ta3–N7 | 1.966 | 1 | 1.063 | 1.04 | 0.92 |
| Ta2–N7 | 2.011 | 1 | 0.937 | 1.07 | 0.95 |
| Ta2–N7 | 2.012 | 1 | 0.935 | 1.07 | 0.95 |
| Ta4–N4 | 2.023 | 2 | 0.922 | 1.07 | 0.95 |
| Ta4–N18 | 2.023 | 1 | 0.912 | 1.07 | 0.95 |
| Ta3–N9 | 2.048 | 1 | 0.882 | 1.09 | 0.96 |
| Ta3–N9 | 2.049 | 1 | 0.882 | 1.09 | 0.96 |
| Ta3–N4 | 2.054 | 1 | 0.872 | 1.07 | 0.99 |
| Ta5–N4 | 2.079 | 1 | 0.789 | 1.10 | 0.98 |
| Ta1–N18 | 2.101 | 1 | 0.741 | 1.09 | 1.01 |
| Ta2–N9 | 2.122 | 1 | 0.736 | 1.10 | 1.02 |
| Ta4–N9 | 2.144 | 1 | 0.703 | 1.11 | 1.03 |
| Ta5–N18 | 2.189 | 2 | 0.628 | 1.14 | 1.05 |
| As4–As5 | 2.431 | 2 | 0.573 | 1.22 | 1.22 |
| As2–As3 | 2.473 | 2 | 0.544 | 1.24 | 1.24 |
| Sb4–As2 | 2.630 | 1 | 0.485 | 1.34 | 1.29 |
| Sb3–As5 | 2.644 | 1 | 0.473 | 1.32 | 1.32 |
| Sb1–As3 | 2.694 | 1 | 0.449 | 1.35 | 1.35 |
| Sb2–As4 | 2.736 | 1 | 0.421 | 1.37 | 1.37 |
| Sb3–Se8 | 2.555 | 1 | 0.516 | 1.23 | 1.33 |
| Sb1–Se2 | 2.561 | 2 | 0.522 | 1.23 | 1.33 |
| Sb4–Se6 | 2.587 | 1 | 0.500 | 1.24 | 1.35 |
| Sb2–Se8 | 2.806 | 1 | 0.340 | 1.35 | 1.46 |
| Sb2–Se8 | 2.807 | 1 | 0.340 | 1.35 | 1.46 |
| Sb2–Se3 | 2.892 | 2 | 0.294 | 1.39 | 1.50 |
| Ta2–Se7 | 2.610 | 1 | 0.506 | 1.25 | 1.36 |
| Ta1–Se7 | 2.623 | 2 | 0.470 | 1.26 | 1.36 |
| Ta1–Se4 | 2.648 | 1 | 0.425 | 1.24 | 1.40 |
| Ta3–Se1 | 2.686 | 1 | 0.421 | 1.26 | 1.42 |
| Ta3–Se1 | 2.688 | 1 | 0.419 | 1.26 | 1.42 |
| Ta5–Se4 | 2.688 | 2 | 0.410 | 1.26 | 1.42 |
| Ta4–Se6 | 2.746 | 2 | 0.375 | 1.29 | 1.46 |
| Ta2–Se3 | 2.748 | 1 | 0.368 | 1.29 | 1.46 |
| Ta2–Se5 | 2.758 | 1 | 0.362 | 1.30 | 1.46 |
| Ta2–Se5 | 2.760 | 1 | 0.360 | 1.30 | 1.46 |
| Ta1–Se5 | 2.812 | 1 | 0.326 | 1.29 | 1.52 |
| Ta4–Se3 | 2.837 | 1 | 0.293 | 1.31 | 1.53 |
| As1–Se1 | 2.567 | 1 | 0.428 | 1.21 | 1.36 |
| As1–Se4 | 2.692 | 1 | 0.325 | 1.27 | 1.43 |
| Ta5–As1 | 2.807 | 1 | 0.331 | 1.35 | 1.46 |
| Ta5–As1 | 2.809 | 1 | 0.330 | 1.35 | 1.46 |
| Ta1–Sb4 | 2.887 | 1 | 0.319 | 1.36 | 1.53 |
| Ta1–Sb4 | 2.888 | 1 | 0.318 | 1.36 | 1.53 |
| Ta1–Ta1 | 3.546 | 1 | 0.170 | 1.77 | 1.77 |

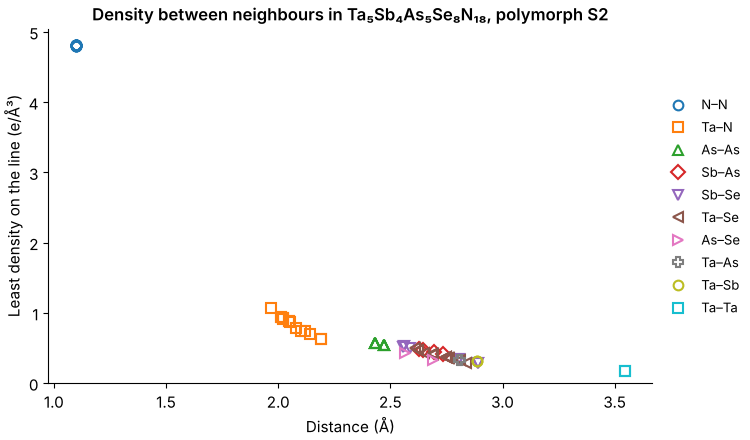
The least electron density on the straight line between each pair of neighbours, against their distance.

This is the density in e/Å³ along the densest contact of each pair of elements, against the share of the way from the first atom to the second.

| Share | N–N, 1.10 Å | Ta–N, 1.97 Å | As–As, 2.43 Å | Sb–As, 2.63 Å | Sb–Se, 2.56 Å | Ta–Se, 2.61 Å | As–Se, 2.57 Å | Ta–As, 2.81 Å | Ta–Sb, 2.89 Å | Ta–Ta, 3.55 Å |
| --- | --- | --- | --- | --- | --- | --- | --- | --- | --- | --- |
| 0.15 | 23.8 | 99.1 | 25.8 | 24.5 | 25.7 | 29.3 | 20.8 | 21.6 | 19.2 | 9.04 |
| 0.20 | 9.45 | 28.7 | 7.05 | 10.3 | 11.4 | 9.71 | 5.35 | 7.56 | 6.83 | 3.04 |
| 0.25 | 6.05 | 11.8 | 2.33 | 3.7 | 4.22 | 4.37 | 1.77 | 3.24 | 2.86 | 1.05 |
| 0.30 | 5.25 | 6.24 | 1.16 | 1.52 | 1.69 | 2.04 | 0.889 | 1.42 | 1.23 | 0.434 |
| 0.35 | 5.03 | 3.5 | 0.806 | 0.839 | 0.878 | 1.04 | 0.604 | 0.693 | 0.602 | 0.249 |
| 0.40 | 4.92 | 2.07 | 0.665 | 0.603 | 0.612 | 0.648 | 0.487 | 0.425 | 0.382 | 0.193 |
| 0.45 | 4.84 | 1.38 | 0.597 | 0.515 | 0.531 | 0.52 | 0.433 | 0.341 | 0.321 | 0.174 |
| 0.50 | 4.81 | 1.1 | 0.573 | 0.486 | 0.527 | 0.513 | 0.436 | 0.335 | 0.328 | 0.17 |
| 0.55 | 4.84 | 1.08 | 0.598 | 0.5 | 0.575 | 0.575 | 0.488 | 0.371 | 0.375 | 0.174 |
| 0.60 | 4.92 | 1.22 | 0.666 | 0.563 | 0.675 | 0.696 | 0.597 | 0.448 | 0.465 | 0.193 |
| 0.65 | 5.03 | 1.53 | 0.807 | 0.67 | 0.836 | 0.878 | 0.771 | 0.572 | 0.632 | 0.249 |
| 0.70 | 5.25 | 1.99 | 1.16 | 0.911 | 1.11 | 1.16 | 1.06 | 0.78 | 1.04 | 0.434 |
| 0.75 | 6.05 | 2.6 | 2.33 | 1.65 | 1.83 | 1.81 | 1.8 | 1.3 | 2.33 | 1.05 |
| 0.80 | 9.46 | 3.33 | 7.05 | 4.74 | 4.9 | 4.51 | 4.85 | 3.42 | 6.87 | 3.04 |
| 0.85 | 23.8 | 4.44 | 25.8 | 18.8 | 19.9 | 18.4 | 19.8 | 14.1 | 19.7 | 9.04 |

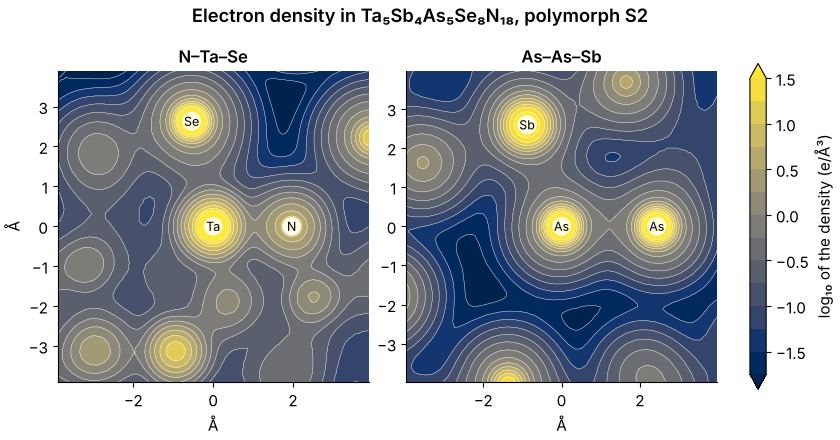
The density of all electrons in planes through N–Ta–Se and As–As–Sb, with contours a quarter of a decade apart. Atoms within 0.35 Å of a plane are labelled.

The electron localisation function, ELF, is near 1 where electrons pair, 0.5 in a uniform gas, and near 0 between closed shells. It was found from the smooth valence orbitals on a grid of 24×70×140 points, so it is only qualitative near a nucleus, and means nothing inside the cores. These are its values along the same lines.

| Share | N–N | Ta–N | As–As | Sb–As | Sb–Se | Ta–Se | As–Se | Ta–As | Ta–Sb | Ta–Ta |
| --- | --- | --- | --- | --- | --- | --- | --- | --- | --- | --- |
| 0.25 | 0.51 | 0.84 | 0.59 | 0.24 | 0.18 | 0.80 | 0.54 | 0.76 | 0.73 | 0.42 |
| 0.30 | 0.66 | 0.80 | 0.68 | 0.39 | 0.32 | 0.65 | 0.58 | 0.54 | 0.47 | 0.17 |
| 0.35 | 0.77 | 0.69 | 0.72 | 0.48 | 0.40 | 0.42 | 0.57 | 0.29 | 0.25 | 0.14 |
| 0.40 | 0.83 | 0.52 | 0.73 | 0.54 | 0.43 | 0.32 | 0.53 | 0.22 | 0.20 | 0.22 |
| 0.45 | 0.86 | 0.37 | 0.75 | 0.64 | 0.53 | 0.43 | 0.53 | 0.31 | 0.33 | 0.33 |
| 0.50 | 0.87 | 0.37 | 0.76 | 0.73 | 0.67 | 0.65 | 0.59 | 0.50 | 0.54 | 0.37 |
| 0.55 | 0.86 | 0.52 | 0.75 | 0.75 | 0.76 | 0.81 | 0.68 | 0.65 | 0.65 | 0.33 |
| 0.60 | 0.83 | 0.69 | 0.73 | 0.73 | 0.80 | 0.88 | 0.75 | 0.70 | 0.61 | 0.22 |
| 0.65 | 0.76 | 0.81 | 0.72 | 0.72 | 0.81 | 0.90 | 0.79 | 0.72 | 0.56 | 0.14 |
| 0.70 | 0.65 | 0.84 | 0.69 | 0.70 | 0.79 | 0.89 | 0.79 | 0.73 | 0.51 | 0.17 |
| 0.75 | 0.50 | 0.80 | 0.59 | 0.63 | 0.74 | 0.85 | 0.75 | 0.69 | 0.36 | 0.41 |

| Pair | Mean ELF where the density is least |
| --- | --- |
| N–N | 0.87 |
| Ta–N | 0.39 |
| As–As | 0.76 |
| Sb–As | 0.74 |
| Sb–Se | 0.54 |
| Ta–Se | 0.42 |
| As–Se | 0.44 |
| Ta–As | 0.42 |
| Ta–Sb | 0.41 |
| Ta–Ta | 0.37 |

Its maxima above 0.6 that lie over 0.45 Å from every nucleus mark bonding pairs, lone pairs, or the closed outer shell of an anion or a cation. One this close to a heavy atom can lie inside its core. In a void with almost no density the function is unreliable. Those over 0.5 Å beyond the nearest atom's covalent radius aren't listed. This is the highest beside each site.

| Nearest site | ELF | Fractional position | Distance (Å) | Next nearest | Its distance (Å) |
| --- | --- | --- | --- | --- | --- |
| N5 | 0.97 | 0.500 0.286 0.350 | 0.69 | N15 | 1.79 |
| N13 | 0.97 | 0.042 0.757 0.436 | 0.75 | N12 | 1.85 |
| N1 | 0.97 | 0.542 0.071 0.379 | 0.67 | N6 | 1.76 |
| N16 | 0.97 | 0.792 0.429 0.521 | 0.70 | N3 | 1.80 |
| N8 | 0.97 | 0.292 0.143 0.500 | 0.69 | N10 | 1.79 |
| N10 | 0.97 | 0.000 0.271 0.436 | 0.67 | N8 | 1.77 |
| N2 | 0.97 | 0.917 0.671 0.636 | 0.65 | N17 | 1.75 |
| N12 | 0.97 | 0.250 0.629 0.343 | 0.73 | N13 | 1.83 |
| N11 | 0.97 | 0.750 0.914 0.457 | 0.78 | N14 | 1.87 |
| N3 | 0.97 | 0.458 0.543 0.450 | 0.71 | N16 | 1.81 |
| N17 | 0.97 | 0.208 0.743 0.543 | 0.72 | N2 | 1.82 |
| N6 | 0.97 | 0.167 0.900 0.314 | 0.71 | N1 | 1.80 |
| N14 | 0.97 | 0.583 0.986 0.564 | 0.63 | N11 | 1.73 |
| N15 | 0.96 | 0.625 0.471 0.307 | 0.65 | N5 | 1.75 |
| Se7 | 0.94 | 0.542 0.786 0.707 | 0.90 | N2 | 2.74 |
| Se4 | 0.94 | 0.083 0.943 0.650 | 0.85 | N14 | 2.89 |
| Se2 | 0.94 | 0.917 0.157 0.257 | 0.97 | Sb1 | 2.94 |
| Se1 | 0.94 | 0.333 0.429 0.607 | 0.88 | N16 | 2.75 |
| Se6 | 0.93 | 0.875 0.257 0.971 | 0.85 | As4 | 2.70 |
| Se5 | 0.92 | 0.125 0.800 0.929 | 0.92 | As2 | 2.95 |
| Se8 | 0.92 | 0.708 0.814 0.114 | 0.90 | As2 | 2.76 |
| As1 | 0.90 | 0.167 0.171 0.600 | 1.32 | N8 | 2.51 |
| Se3 | 0.90 | 0.500 0.571 0.893 | 0.99 | Ta2 | 1.80 |
| As5 | 0.89 | 0.500 0.357 0.193 | 1.30 | N15 | 2.68 |
| As3 | 0.88 | 0.375 0.186 0.050 | 1.25 | As4 | 3.19 |
| As4 | 0.87 | 0.958 0.343 0.050 | 0.96 | Se6 | 2.66 |
| Ta3 | 0.87 | 0.875 0.443 0.764 | 0.47 | N9 | 1.81 |
| N18 | 0.87 | 0.292 0.171 0.829 | 0.64 | Ta4 | 1.48 |
| N4 | 0.86 | 0.833 0.343 0.779 | 0.66 | Ta3 | 1.39 |
| As2 | 0.86 | 0.708 0.871 0.014 | 0.86 | Se8 | 2.66 |
| N7 | 0.86 | 0.833 0.629 0.779 | 0.63 | Ta2 | 1.50 |
| Ta2 | 0.86 | 0.625 0.643 0.829 | 0.47 | N7 | 1.81 |
| Sb1 | 0.86 | 0.292 0.900 0.207 | 1.53 | N6 | 2.68 |
| N9 | 0.86 | 0.375 0.414 0.814 | 0.68 | Ta4 | 1.51 |
| Ta4 | 0.86 | 0.458 0.300 0.857 | 0.51 | N4 | 1.91 |
| Ta5 | 0.86 | 0.667 0.143 0.764 | 0.46 | N18 | 1.77 |
| Ta1 | 0.85 | 0.083 0.971 0.793 | 0.46 | N18 | 1.85 |
| Sb3 | 0.82 | 0.708 0.714 0.271 | 1.51 | N12 | 2.78 |
| Sb2 | 0.72 | 0.125 0.729 0.000 | 1.35 | Se5 | 2.59 |
| Sb4 | 0.67 | 0.375 0.000 0.879 | 1.33 | Ta1 | 1.79 |

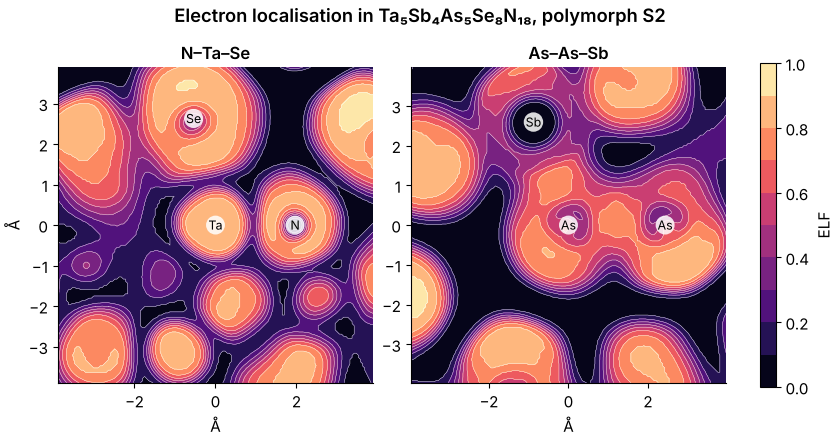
The electron localisation function of the valence electrons in planes through N–Ta–Se and As–As–Sb. Atoms within 0.35 Å of a plane are labelled, and values inside their cores mean nothing. Any specks or ragged edges where the density is low are numerical noise.

VASP averages an electron's electrostatic energy in the smooth density over a small sphere round each nucleus. Between atoms of one element, a lower energy tends to bind the core electrons more tightly. It isn't a core level, which also feels exchange and correlation, and the true shape of the atom's own shells inside its sphere. So calculated core levels can split by more or less. These are VASP's values in eV, with the atoms in order of atomic number.

```
 average (electrostatic) potential at core
       1-126.4254       2-125.9806       3-126.1815       4-123.8108       5-126.4967
       6-126.4360       7-123.3972       8-126.0273       9-123.4559      10-126.0278
      11-125.9554      12-126.3262      13-126.3104      14-125.9615      15-126.5112
      16-126.1882      17-125.9557      18-123.8575      19 -38.4009      20 -39.2620
      21 -39.0847      22 -39.0640      23 -39.0662      24 -59.2772      25 -59.9665
      26 -59.7433      27 -59.5638      28 -59.3270      29 -59.8057      30 -59.2690
      31 -60.2479      32 -90.1576      33 -90.1955      34 -89.8165      35 -89.9088
      36 -97.9551      37 -98.7520      38 -98.5826      39 -98.9471      40 -98.2872
```

| Site | Energy at the core (eV) | Below the element's mean (eV) | Madelung potential of the Bader charges (V) | Of the nominal charges (V) |
| --- | --- | --- | --- | --- |
| Ta1 | -97.955 | -0.55 | -7.56 | +82.78 |
| Ta2 | -98.752 | +0.25 | -18.62 | +52.65 |
| Ta3 | -98.583 | +0.08 | -20.34 | -18.82 |
| Ta4 | -98.947 | +0.44 | -20.16 | +98.30 |
| Ta5 | -98.287 | -0.22 | -11.72 | +28.37 |
| Sb1 | -90.158 | +0.14 | -5.76 | +74.54 |
| Sb2 | -90.195 | +0.18 | -5.73 | +191.70 |
| Sb3 | -89.817 | -0.20 | -2.90 | +31.41 |
| Sb4 | -89.909 | -0.11 | +1.52 | +194.14 |
| As1 | -38.401 | -0.57 | +4.17 | -81.20 |
| As2 | -39.262 | +0.29 | +0.60 | +229.49 |
| As3 | -39.085 | +0.11 | +0.28 | +217.40 |
| As4 | -39.064 | +0.09 | -0.57 | +200.43 |
| As5 | -39.066 | +0.09 | -0.61 | +130.06 |
| Se1 | -59.277 | -0.37 | +6.24 | -78.70 |
| Se2 | -59.967 | +0.32 | +2.73 | +57.41 |
| Se3 | -59.743 | +0.09 | +8.76 | +208.97 |
| Se4 | -59.564 | -0.09 | +8.11 | -19.37 |
| Se5 | -59.327 | -0.32 | +11.24 | +200.95 |
| Se6 | -59.806 | +0.16 | +7.34 | +236.08 |
| Se7 | -59.269 | -0.38 | +9.09 | +41.96 |
| Se8 | -60.248 | +0.60 | +5.88 | +208.32 |
| N1 | -126.425 | +0.80 | -2.10 | -206.02 |
| N2 | -125.981 | +0.35 | -3.48 | -186.15 |
| N3 | -126.181 | +0.55 | -2.63 | -277.16 |
| N4 | -123.811 | -1.82 | +25.18 | +151.85 |
| N5 | -126.497 | +0.87 | -3.06 | -177.36 |
| N6 | -126.436 | +0.81 | -0.79 | -163.05 |
| N7 | -123.397 | -2.23 | +21.07 | +89.05 |
| N8 | -126.027 | +0.40 | -2.92 | -255.18 |
| N9 | -123.456 | -2.17 | +23.24 | +121.90 |
| N10 | -126.028 | +0.40 | -2.66 | -263.23 |
| N11 | -125.955 | +0.33 | -2.41 | -265.12 |
| N12 | -126.326 | +0.70 | -0.99 | -209.71 |
| N13 | -126.310 | +0.68 | -2.30 | -250.65 |
| N14 | -125.962 | +0.33 | -2.67 | -234.74 |
| N15 | -126.511 | +0.88 | -2.27 | -143.90 |
| N16 | -126.188 | +0.56 | -3.74 | -266.44 |
| N17 | -125.956 | +0.33 | -2.89 | -232.99 |
| N18 | -123.858 | -1.77 | +24.69 | +178.53 |

The Madelung potentials are Ewald sums over point charges at the other nuclei. A higher one binds electrons more tightly, but it leaves out the atom's own charge and the shapes of its neighbours, so it need not follow small shifts. Their energy, E = ½ Σ qV, is -4.63 eV per atom with the Bader charges and 165.20 with the nominal ones.

## Powder patterns and thermal motion of polymorph S2

DFT here is VASP in r²SCAN+rVV10.

The phonons here are calculated in the learned interatomic potential that was used for the structure search.

A powder pattern is how a laboratory would recognise the phase. The lines' places follow from the cell by Bragg's law, λ = 2d sin θ, and their strengths from the structure factor F = Σ f·exp(−2π² g·U·g)·exp(2πi g·r), summed over the atoms. Here g is the reciprocal vector of length 1/d, r an atom's place, U its tensor of mean square displacements, and f its scattering strength. For X-rays f starts at the atomic number and falls with sin θ/λ, and for neutrons it's a fixed length, which doesn't grow with the atomic number. Both come from standard tables for neutral, natural atoms. The wavelength is set to λ = 1.5406 Å (copper Kα₁) throughout.

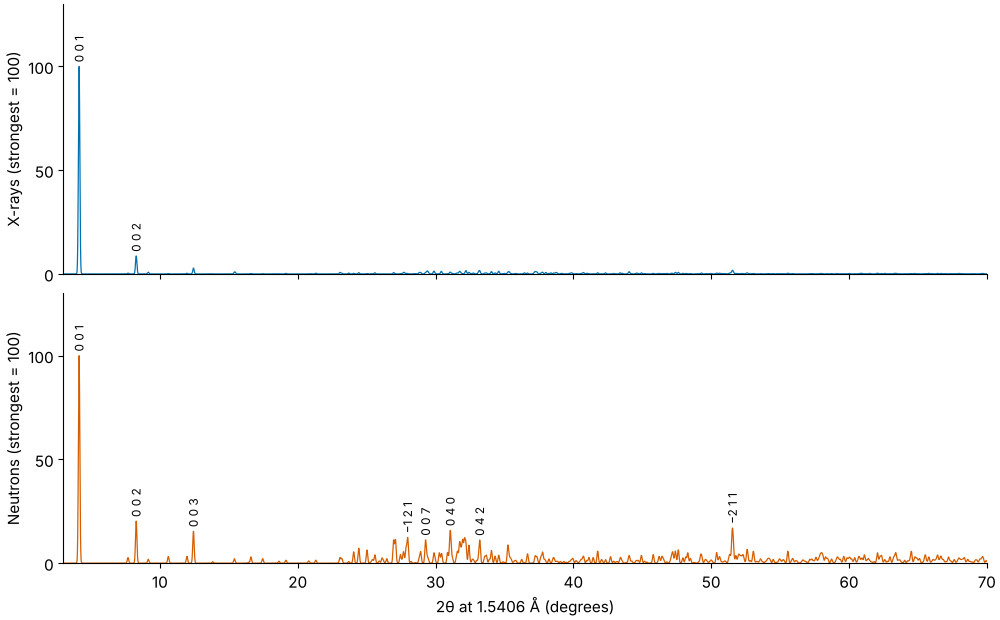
The calculated powder pattern of S2, for X-rays (top) and neutrons (bottom). Lines are given a full width of 0.12°, and some strong peaks are labelled, in the conventional cell of S2, by the reflection that adds the most at their top.

### Polymorph S2

DFT's static cell, in P1, has a = 3.546, b = 11.712 and c = 21.527 Å, with α = 96.3°, β = 93.2° and γ = 98.7°. No thermal expansion could be calculated for it, so that cell is used, and a warm sample's lines would shift.

Its harmonic phonons in the learned potential aren't all real as interpolated, so no thermal factors are applied, and the lines at high angles are too strong.

#### The strongest X-ray line, worked through

For 0 0 1, d = 21.3387 Å, so 2θ = 4.14° and sin θ/λ = 0.0234 per Å. Each element's sum is over its atoms in the calculated cell of 40, and holds their phases.

| Element | f (electrons) | Sum, real part | Imaginary part |
| --- | --- | --- | --- |
| N | 6.95 | −10.110 | 0.147 |
| As | 32.82 | 2.873 | 0.862 |
| Se | 33.83 | 2.561 | −2.668 |
| Sb | 50.75 | 2.547 | 1.404 |
| Ta | 72.68 | 1.216 | −4.693 |

Adding f times each sum gives |F| = 466.1 electrons. The line's strength is |F|² times the number of equivalent reflections, 2, times the Lorentz and polarisation factor (1 + cos²2θ)/(sin²θ·cos θ) = 1531.8. Neutrons have the same form without the factor 1 + cos²2θ.

#### Lines

From 2θ = 3.1° to 70°, 209 distinct reflections reach 1% of the strongest for X-rays or for neutrons. These are the 150 strongest. Reflections that overlap are listed apart.

| h k l | d (Å) | 2θ (°) | Equivalents | X-ray F (electrons) | X-ray strength (strongest = 100) | Neutron F (fm) | Neutron strength (strongest = 100) |
| --- | --- | --- | --- | --- | --- | --- | --- |
| 0 0 1 | 21.3387 | 4.14 | 2 | 466.1 | 100.0 | 50.8 | 100.0 |
| 0 1 0 | 11.4945 | 7.69 | 2 | 52.9 | 0.4 | 15.4 | 2.7 |
| 0 0 2 | 10.6694 | 8.28 | 2 | 263.0 | 7.9 | 45.2 | 19.9 |
| 0 1 1 | 9.6503 | 9.16 | 2 | 95.1 | 0.8 | 15.2 | 1.8 |
| 0 1 −2 | 8.3313 | 10.61 | 2 | 52.0 | 0.2 | 23.2 | 3.2 |
| 0 1 2 | 7.3923 | 11.96 | 2 | 76.3 | 0.3 | 26.5 | 3.3 |
| 0 0 3 | 7.1129 | 12.43 | 2 | 238.3 | 2.9 | 59.5 | 15.3 |
| 0 0 4 | 5.3347 | 16.60 | 2 | 47.5 | 0.1 | 34.0 | 2.8 |
| 0 1 −4 | 5.0758 | 17.46 | 2 | 68.4 | 0.1 | 31.2 | 2.2 |
| 0 1 5 | 3.8536 | 23.06 | 2 | 137.2 | 0.3 | 42.1 | 2.3 |
| 0 3 0 | 3.8315 | 23.20 | 2 | 163.8 | 0.4 | 41.9 | 2.2 |
| 0 2 4 | 3.6961 | 24.06 | 2 | 128.5 | 0.2 | 57.2 | 3.9 |
| 0 3 1 | 3.6953 | 24.06 | 2 | 77.2 | 0.1 | 36.3 | 1.6 |
| 0 2 −5 | 3.6407 | 24.43 | 2 | 220.4 | 0.6 | 78.8 | 7.2 |
| 0 0 6 | 3.5565 | 25.02 | 2 | 78.0 | 0.1 | 42.8 | 2.0 |
| 0 3 −3 | 3.5550 | 25.03 | 2 | 106.5 | 0.1 | 62.6 | 4.3 |
| 0 3 2 | 3.4765 | 25.60 | 2 | 212.9 | 0.5 | 56.1 | 3.3 |
| 1 0 1 | 3.4094 | 26.12 | 2 | 60.7 | 0.0 | 47.2 | 2.3 |
| −1 1 2 | 3.3657 | 26.46 | 2 | 51.0 | 0.0 | 46.7 | 2.2 |
| 0 3 −4 | 3.3045 | 26.96 | 2 | 251.1 | 0.6 | 106.2 | 10.8 |
| 0 1 6 | 3.2885 | 27.09 | 2 | 29.4 | 0.0 | 106.6 | 10.8 |
| 0 2 5 | 3.2460 | 27.46 | 2 | 41.3 | 0.0 | 62.5 | 3.6 |
| 1 −2 0 | 3.2216 | 27.67 | 2 | 101.1 | 0.1 | 70.8 | 4.6 |
| 0 2 −6 | 3.2000 | 27.86 | 2 | 132.8 | 0.2 | 85.3 | 6.5 |
| −1 1 3 | 3.1904 | 27.94 | 2 | 138.3 | 0.2 | 47.3 | 2.0 |
| −1 2 1 | 3.1862 | 27.98 | 2 | 84.6 | 0.1 | 82.8 | 6.1 |
| 1 −2 1 | 3.1848 | 27.99 | 2 | 23.5 | 0.0 | 70.9 | 4.5 |
| 1 −1 3 | 3.0958 | 28.82 | 2 | 258.5 | 0.6 | 51.1 | 2.2 |
| −1 2 2 | 3.0854 | 28.92 | 2 | 254.1 | 0.6 | 70.6 | 4.2 |
| 0 0 7 | 3.0484 | 29.27 | 2 | 206.7 | 0.4 | 109.8 | 9.9 |
| 1 0 −4 | 3.0286 | 29.47 | 2 | 295.9 | 0.7 | 48.0 | 1.9 |
| 1 1 2 | 2.9880 | 29.88 | 2 | 393.7 | 1.3 | 75.0 | 4.4 |
| −1 1 4 | 2.9801 | 29.96 | 2 | 157.2 | 0.2 | 46.7 | 1.7 |
| 0 3 4 | 2.9497 | 30.28 | 2 | 98.8 | 0.1 | 80.3 | 4.9 |
| −1 2 3 | 2.9363 | 30.42 | 2 | 391.7 | 1.2 | 51.5 | 2.0 |
| 1 −2 3 | 2.9330 | 30.45 | 2 | 103.2 | 0.1 | 61.5 | 2.9 |
| 0 4 −1 | 2.8940 | 30.87 | 2 | 93.9 | 0.1 | 82.9 | 5.1 |
| 1 1 −4 | 2.8798 | 31.03 | 2 | 157.2 | 0.2 | 73.6 | 4.0 |
| 1 −1 4 | 2.8780 | 31.05 | 2 | 257.9 | 0.5 | 81.9 | 4.9 |
| 0 2 6 | 2.8746 | 31.09 | 2 | 67.4 | 0.0 | 48.1 | 1.7 |
| 0 4 0 | 2.8736 | 31.10 | 2 | 194.3 | 0.3 | 103.5 | 7.8 |
| 0 1 7 | 2.8631 | 31.21 | 2 | 67.7 | 0.0 | 54.9 | 2.2 |
| 0 2 −7 | 2.8368 | 31.51 | 2 | 198.4 | 0.3 | 57.5 | 2.4 |
| 1 0 4 | 2.8291 | 31.60 | 2 | 215.7 | 0.3 | 84.3 | 5.0 |
| 1 1 3 | 2.8178 | 31.73 | 2 | 300.8 | 0.7 | 80.1 | 4.5 |
| 1 2 −1 | 2.8156 | 31.76 | 2 | 224.4 | 0.4 | 78.5 | 4.3 |
| 1 0 −5 | 2.8083 | 31.84 | 2 | 232.2 | 0.4 | 74.3 | 3.9 |
| 0 4 1 | 2.8040 | 31.89 | 2 | 37.5 | 0.0 | 55.5 | 2.1 |
| 1 −3 1 | 2.7997 | 31.94 | 2 | 94.3 | 0.1 | 65.9 | 3.0 |
| 1 2 0 | 2.7964 | 31.98 | 2 | 84.4 | 0.1 | 106.6 | 7.9 |
| 1 2 −2 | 2.7864 | 32.10 | 2 | 112.6 | 0.1 | 120.8 | 10.0 |
| −1 3 1 | 2.7795 | 32.18 | 2 | 95.3 | 0.1 | 53.4 | 2.0 |
| 0 3 −6 | 2.7771 | 32.21 | 2 | 459.0 | 1.5 | 102.4 | 7.2 |
| −1 2 4 | 2.7596 | 32.42 | 2 | 208.6 | 0.3 | 75.3 | 3.8 |
| −1 1 5 | 2.7592 | 32.42 | 2 | 197.9 | 0.3 | 78.0 | 4.1 |
| 1 −3 2 | 2.7396 | 32.66 | 2 | 164.6 | 0.2 | 49.6 | 1.6 |
| −1 3 2 | 2.7022 | 33.13 | 2 | 356.9 | 0.8 | 62.0 | 2.5 |
| 0 3 5 | 2.6956 | 33.21 | 2 | 325.8 | 0.7 | 77.2 | 3.9 |
| 0 4 2 | 2.6951 | 33.21 | 2 | 278.2 | 0.5 | 100.8 | 6.6 |
| 0 1 −8 | 2.6694 | 33.54 | 2 | 153.2 | 0.1 | 48.1 | 1.5 |
| 0 4 −4 | 2.6663 | 33.58 | 2 | 194.6 | 0.2 | 51.1 | 1.7 |
| 1 −1 5 | 2.6583 | 33.69 | 2 | 269.7 | 0.5 | 75.5 | 3.6 |
| 1 −3 3 | 2.6418 | 33.91 | 2 | 89.3 | 0.0 | 54.0 | 1.8 |
| 1 2 2 | 2.6303 | 34.06 | 2 | 429.1 | 1.1 | 97.6 | 5.9 |
| 1 0 5 | 2.6109 | 34.32 | 2 | 278.3 | 0.5 | 73.1 | 3.2 |
| −1 3 3 | 2.5918 | 34.58 | 2 | 369.4 | 0.8 | 50.0 | 1.5 |
| 1 0 −6 | 2.5909 | 34.59 | 2 | 295.9 | 0.5 | 62.7 | 2.4 |
| −1 1 6 | 2.5442 | 35.25 | 2 | 369.2 | 0.8 | 119.5 | 8.3 |
| 0 3 −7 | 2.5376 | 35.34 | 2 | 288.6 | 0.5 | 50.1 | 1.4 |
| 0 4 −5 | 2.5275 | 35.49 | 2 | 160.7 | 0.1 | 52.3 | 1.6 |
| 1 2 −5 | 2.4761 | 36.25 | 2 | 52.9 | 0.0 | 57.3 | 1.8 |
| 1 −1 6 | 2.4493 | 36.66 | 2 | 265.3 | 0.4 | 73.3 | 2.9 |
| 1 1 5 | 2.4470 | 36.70 | 2 | 112.6 | 0.1 | 59.0 | 1.9 |
| 0 4 4 | 2.4126 | 37.24 | 2 | 359.9 | 0.7 | 72.6 | 2.8 |
| 1 0 6 | 2.4053 | 37.36 | 2 | 379.2 | 0.7 | 74.2 | 2.9 |
| −1 4 1 | 2.3870 | 37.65 | 2 | 86.9 | 0.0 | 57.4 | 1.7 |
| 1 −3 5 | 2.3798 | 37.77 | 2 | 129.1 | 0.1 | 90.4 | 4.2 |
| 0 0 9 | 2.3710 | 37.92 | 2 | 15.5 | 0.0 | 57.6 | 1.7 |
| 1 3 1 | 2.3524 | 38.23 | 2 | 214.5 | 0.2 | 63.7 | 2.0 |
| 1 2 −6 | 2.3355 | 38.52 | 2 | 128.8 | 0.1 | 57.5 | 1.6 |
| −1 4 3 | 2.2537 | 39.97 | 2 | 104.5 | 0.0 | 62.2 | 1.8 |
| 1 2 5 | 2.2224 | 40.56 | 2 | 171.2 | 0.1 | 61.0 | 1.7 |
| 1 −2 7 | 2.2126 | 40.75 | 2 | 314.6 | 0.4 | 73.0 | 2.4 |
| −1 3 6 | 2.1773 | 41.44 | 2 | 156.4 | 0.1 | 79.1 | 2.7 |
| 1 1 −8 | 2.1610 | 41.77 | 2 | 349.5 | 0.5 | 110.3 | 5.2 |
| 1 −4 5 | 2.1477 | 42.04 | 2 | 145.6 | 0.1 | 60.6 | 1.5 |
| 1 3 −6 | 2.1166 | 42.68 | 2 | 100.2 | 0.0 | 64.0 | 1.7 |
| 1 −2 8 | 2.0530 | 44.07 | 2 | 299.5 | 0.3 | 72.8 | 2.1 |
| 1 4 −4 | 2.0159 | 44.93 | 2 | 223.0 | 0.2 | 62.6 | 1.5 |
| −1 5 2 | 2.0155 | 44.94 | 2 | 330.0 | 0.4 | 77.0 | 2.2 |
| 1 4 2 | 1.9802 | 45.78 | 2 | 278.5 | 0.2 | 87.1 | 2.7 |
| 1 −5 4 | 1.9792 | 45.81 | 2 | 111.3 | 0.0 | 63.0 | 1.4 |
| 1 −3 8 | 1.9633 | 46.20 | 2 | 204.4 | 0.1 | 77.5 | 2.1 |
| −1 5 3 | 1.9610 | 46.26 | 2 | 201.4 | 0.1 | 63.7 | 1.4 |
| −1 4 6 | 1.9541 | 46.43 | 2 | 168.3 | 0.1 | 80.9 | 2.3 |
| 0 6 −2 | 1.9260 | 47.15 | 2 | 280.2 | 0.2 | 81.2 | 2.3 |
| 1 2 −9 | 1.9233 | 47.22 | 2 | 188.8 | 0.1 | 112.0 | 4.3 |
| 1 −5 5 | 1.9168 | 47.39 | 2 | 274.1 | 0.2 | 83.6 | 2.4 |
| 0 6 0 | 1.9158 | 47.42 | 2 | 346.7 | 0.4 | 73.7 | 1.9 |
| −1 3 8 | 1.9093 | 47.59 | 2 | 163.3 | 0.1 | 66.3 | 1.5 |
| 0 2 −11 | 1.9083 | 47.61 | 2 | 282.5 | 0.2 | 70.7 | 1.7 |
| 0 6 −3 | 1.9079 | 47.62 | 2 | 371.1 | 0.4 | 86.4 | 2.5 |
| 1 4 −6 | 1.8958 | 47.95 | 2 | 330.4 | 0.3 | 80.7 | 2.2 |
| 0 6 1 | 1.8881 | 48.16 | 2 | 284.7 | 0.2 | 94.0 | 2.9 |
| 1 3 6 | 1.8827 | 48.30 | 2 | 208.3 | 0.1 | 121.5 | 4.9 |
| 0 6 −4 | 1.8756 | 48.50 | 2 | 179.8 | 0.1 | 79.8 | 2.1 |
| −1 4 7 | 1.8495 | 49.23 | 2 | 156.3 | 0.1 | 93.0 | 2.8 |
| 1 −5 6 | 1.8460 | 49.33 | 2 | 316.3 | 0.3 | 76.5 | 1.9 |
| 1 −6 1 | 1.8096 | 50.39 | 2 | 244.9 | 0.2 | 82.3 | 2.1 |
| 1 5 −2 | 1.8091 | 50.40 | 2 | 297.0 | 0.2 | 95.3 | 2.8 |
| 1 −6 2 | 1.8016 | 50.63 | 2 | 321.2 | 0.3 | 84.0 | 2.2 |
| 1 3 7 | 1.7801 | 51.28 | 2 | 122.6 | 0.0 | 72.9 | 1.6 |
| 0 6 −6 | 1.7775 | 51.36 | 2 | 193.6 | 0.1 | 96.4 | 2.8 |
| −2 1 1 | 1.7723 | 51.52 | 2 | 712.4 | 1.2 | 200.1 | 11.9 |
| 2 −1 0 | 1.7701 | 51.59 | 2 | 568.3 | 0.8 | 158.7 | 7.5 |
| 1 0 10 | 1.7640 | 51.78 | 2 | 244.7 | 0.1 | 104.5 | 3.2 |
| −1 6 2 | 1.7582 | 51.97 | 2 | 152.2 | 0.1 | 74.4 | 1.6 |
| 2 −1 1 | 1.7558 | 52.04 | 2 | 189.5 | 0.1 | 104.2 | 3.2 |
| 2 0 −1 | 1.7525 | 52.15 | 2 | 70.2 | 0.0 | 80.6 | 1.9 |
| −1 4 8 | 1.7482 | 52.29 | 2 | 186.2 | 0.1 | 77.1 | 1.7 |
| 0 6 4 | 1.7382 | 52.61 | 2 | 345.6 | 0.3 | 113.6 | 3.7 |
| 1 5 −5 | 1.7379 | 52.62 | 2 | 242.3 | 0.1 | 92.5 | 2.5 |
| −1 1 11 | 1.7250 | 53.05 | 2 | 257.1 | 0.2 | 115.8 | 3.8 |
| 1 −3 10 | 1.7236 | 53.09 | 2 | 190.1 | 0.1 | 91.2 | 2.4 |
| 0 3 −12 | 1.6919 | 54.17 | 2 | 162.8 | 0.1 | 72.3 | 1.4 |
| 1 3 8 | 1.6821 | 54.51 | 2 | 284.9 | 0.2 | 73.0 | 1.4 |
| 0 7 −2 | 1.6529 | 55.55 | 2 | 180.3 | 0.1 | 86.0 | 1.9 |
| 2 −4 2 | 1.5924 | 57.86 | 2 | 110.1 | 0.0 | 82.0 | 1.7 |
| 1 5 −8 | 1.5887 | 58.01 | 2 | 156.8 | 0.0 | 76.6 | 1.4 |
| 1 2 −12 | 1.5873 | 58.06 | 2 | 181.4 | 0.1 | 88.9 | 1.9 |
| 1 5 5 | 1.5818 | 58.28 | 2 | 85.1 | 0.0 | 79.4 | 1.5 |
| −1 4 10 | 1.5616 | 59.11 | 2 | 201.1 | 0.1 | 81.0 | 1.6 |
| 0 5 9 | 1.5600 | 59.18 | 2 | 139.9 | 0.0 | 80.7 | 1.6 |
| 1 −7 4 | 1.5554 | 59.37 | 2 | 218.2 | 0.1 | 80.1 | 1.5 |
| 0 3 12 | 1.5441 | 59.85 | 2 | 185.0 | 0.1 | 86.9 | 1.8 |
| 1 4 8 | 1.5392 | 60.06 | 2 | 212.1 | 0.1 | 101.4 | 2.4 |
| 2 1 −7 | 1.5364 | 60.18 | 2 | 100.9 | 0.0 | 84.8 | 1.7 |
| −2 1 8 | 1.5150 | 61.12 | 2 | 153.9 | 0.0 | 113.4 | 2.9 |
| 1 −6 9 | 1.4903 | 62.25 | 2 | 106.5 | 0.0 | 87.8 | 1.7 |
| 2 3 1 | 1.4876 | 62.37 | 2 | 185.6 | 0.1 | 85.6 | 1.6 |
| −2 4 6 | 1.4681 | 63.29 | 2 | 297.7 | 0.1 | 86.7 | 1.6 |
| 2 −4 6 | 1.4665 | 63.37 | 2 | 284.8 | 0.1 | 83.9 | 1.5 |
| 1 4 9 | 1.4660 | 63.40 | 2 | 216.0 | 0.1 | 103.3 | 2.3 |
| −1 5 10 | 1.4433 | 64.51 | 2 | 217.4 | 0.1 | 120.6 | 3.1 |
| 2 3 −6 | 1.4427 | 64.54 | 2 | 90.8 | 0.0 | 91.6 | 1.8 |
| 2 3 3 | 1.4385 | 64.75 | 2 | 266.1 | 0.1 | 83.6 | 1.5 |
| 2 −4 7 | 1.4233 | 65.53 | 2 | 234.7 | 0.1 | 99.2 | 2.0 |
| 2 4 −1 | 1.4060 | 66.44 | 2 | 172.4 | 0.0 | 100.6 | 2.0 |
| 0 1 15 | 1.3917 | 67.21 | 2 | 93.7 | 0.0 | 102.4 | 2.1 |
| 1 −7 9 | 1.3710 | 68.37 | 2 | 238.4 | 0.1 | 89.3 | 1.5 |

### Limits

Texture, absorption, anomalous scattering and diffuse scattering are left out. No thermal factors or expansion could be calculated for S2, since too many of its interpolated phonons in the learned potential are imaginary.

## Optical properties of Ta5Sb4As5Se8N18 in polymorph S2

It is one ordered structure, in space group P1.

#### Set-up

The cell has 40 atoms, and these vectors in Å, which fix the axes x, y and z and all fractional coordinates: a₁ = (3.5459, -0.0001, 0.0001); a₂ = (-1.7680, 11.5773, 0.0028); a₃ = (-1.2152, -2.5703, 21.3380). The ground state is that of r²SCAN+rVV10 in VASP, at 600 eV on a 10×3×2 mesh, with 338 valence electrons.

```
       N       E                     dE             d eps       ncg     rms          rms(c)
DAV:   1    -0.717348969985E+03   -0.71735E+03   -0.14982E+01 23736   0.252E+01    0.609E+01
DAV:   2    -0.715797724224E+03    0.15512E+01   -0.57292E+00 24568   0.193E+01    0.492E+01
DAV:   3    -0.720642792249E+03   -0.48451E+01   -0.20816E+01 24288   0.274E+01    0.121E+01
DAV:   4    -0.715673051221E+03    0.49697E+01   -0.25810E+01 24456   0.210E+01    0.459E+00
DAV:   5    -0.715595320834E+03    0.77730E-01   -0.30216E+00 24592   0.779E+00    0.353E+00
DAV:   6    -0.715638647415E+03   -0.43327E-01   -0.50169E-01 25224   0.265E+00    0.491E+00
DAV:   7    -0.715642342969E+03   -0.36956E-02   -0.65969E-02 26032   0.138E+00    0.478E+00
DAV:   8    -0.715636474499E+03    0.58685E-02   -0.13576E-02 24712   0.868E-01    0.329E+00
DAV:   9    -0.715619543991E+03    0.16931E-01   -0.43702E-02 24328   0.272E+00    0.223E+00
DAV:  10    -0.715620012731E+03   -0.46874E-03   -0.37699E-02 24944   0.875E-01    0.152E+00
DAV:  11    -0.715618782407E+03    0.12303E-02   -0.50738E-03 24584   0.517E-01    0.144E+00
DAV:  12    -0.715617468661E+03    0.13137E-02   -0.20765E-03 24040   0.449E-01    0.803E-01
DAV:  13    -0.715617284431E+03    0.18423E-03   -0.16223E-03 23960   0.301E-01    0.507E-01
DAV:  14    -0.715617300666E+03   -0.16235E-04   -0.52700E-04 22320   0.123E-01    0.561E-01
DAV:  15    -0.715617204986E+03    0.95680E-04   -0.19036E-04 17424   0.121E-01    0.323E-01
DAV:  16    -0.715617158107E+03    0.46878E-04   -0.17541E-04 17208   0.154E-01    0.125E-01
DAV:  17    -0.715617163016E+03   -0.49081E-05   -0.16248E-04 16040   0.940E-02    0.449E-02
DAV:  18    -0.715617168315E+03   -0.52990E-05   -0.51156E-05 13872   0.609E-02
   1 F= -.71561717E+03 E0= -.71560868E+03  d E =-.169739E-01
```

Its density was then held while many empty bands were found on other meshes. ε₂ is the sum of the squared dipoles of all the vertical transitions at each energy, broadened by Gaussians of 0.2 eV, and ε₁ follows from it by the Kramers–Kronig relation. This treats electrons and holes as independent, so it has no excitons, no local fields and no transitions that need a phonon. These are the optical run's main settings.

```
ENCUT = 600
NBANDS = 417
ISMEAR = 0
SIGMA = 0.2
METAGGA = R2SCAN
LUSE_VDW = True
BPARAM = 11.95
CPARAM = 0.0093
ICHARG = 11
LOPTICS = True
OMEGAMAX = 120
NEDOS = 12001
CSHIFT = 0.01
```

#### Convergence

Bands cross the Fermi level, so there is no gap, and the free electrons screen light with a plasma energy ωp, which their velocities at the Fermi level set. The run has no spin. Magnetic order or a larger cell, which it doesn't allow, could open a gap. A run is complete up to its top band's lowest level, measured from the Fermi level, and VASP rounds the number of bands up to suit its processors.

On the 5×2×2 mesh VASP gives this tensor of ωp², in eV²:

```
 plasma frequency squared (from intraband transitions)
       5.052       0.032       0.000
       0.032       0.022       0.000
       0.000       0.000       0.000
```

On the 6×2×2 mesh VASP gives this tensor of ωp², in eV²:

```
 plasma frequency squared (from intraband transitions)
       3.119      -0.123       0.000
      -0.123       0.025       0.000
       0.000       0.000       0.000
```

On the 7×2×2 mesh VASP gives this tensor of ωp², in eV²:

```
 plasma frequency squared (from intraband transitions)
       1.891      -0.029       0.000
      -0.029       0.005       0.000
       0.000       0.000       0.000
```

| Mesh | Distinct points | Bands | Complete to (eV) | ωp² along x (eV²) | Along y | Along z |
| --- | --- | --- | --- | --- | --- | --- |
| 5×2×2 | 12 | 432 | 22.53 | 5.05 | 0.02 | 0.00 |
| 6×2×2 | 16 | 432 | 22.52 | 3.12 | 0.03 | 0.00 |
| 7×2×2 | 16 | 432 | 22.54 | 1.89 | 0.01 | 0.00 |

A metal's sums are rough, so the meshes are averaged. The free electrons add −ωp² / (ω (ω + iγ)) to the tensor, with an assumed damping γ of 0.1 eV. VASP's mean ωp² is 1.124 eV², whose root is 1.06 eV. That is rough, and its filling is smeared by 0.2 eV. The calculation of the carriers, which interpolates the bands to a far denser mesh, gave principal plasma energies of under 0.01, 0.155 and 2.218 eV. Those are used from here on, along their own axes: under 0.01 eV along (0.00, 0.00, 1.00), 0.155 eV along (0.00, 1.00, 0.00) and 2.218 eV along (1.00, 0.00, 0.00).

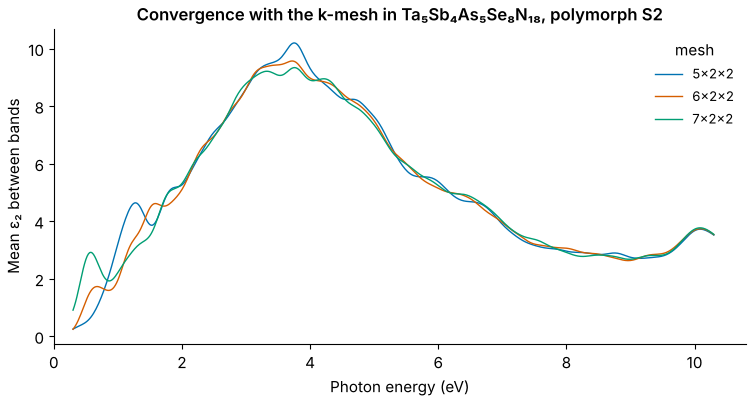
The mean ε₂ of transitions between bands on each k-mesh, as calculated, with no shift and no further smoothing.

#### The spectrum

 These are rows of VASP's imaginary part, every 0.1 eV and then every 0.5, on the 7×2×2 mesh, which has only the transitions between bands.

```
  frequency dependent IMAGINARY DIELECTRIC FUNCTION (independent particle, no local field effects) density-density
     E(ev)      X         Y         Z
    0.100000    0.881681    0.128173    0.045941
    0.200000    1.401273    0.162445    0.066533
    0.300000    2.480293    0.149358    0.087705
    0.400000    4.946644    0.174112    0.141380
    0.500000    7.545455    0.246730    0.207697
    0.600000    8.109184    0.339805    0.241311
    0.700000    6.689404    0.454297    0.242598
    0.800000    5.148857    0.628708    0.256581
    0.900000    4.625759    0.880065    0.333699
    1.000000    5.002608    1.119003    0.520205
    1.100000    5.572132    1.283670    0.832734
    1.200000    5.881071    1.493292    1.235967
    1.300000    5.893894    1.845497    1.642159
    1.400000    5.671510    2.282462    1.925841
    1.500000    5.573307    2.869348    2.045571
    1.600000    5.878079    3.905393    2.148679
    1.700000    6.107355    5.313375    2.420311
    1.800000    5.792796    6.357974    2.898661
    1.900000    5.332908    6.615029    3.480078
    2.000000    5.321414    6.546143    4.061689
    2.100000    5.756905    6.643921    4.637991
    2.200000    6.156755    6.817655    5.248354
    2.300000    6.133707    6.809324    6.072440
    2.400000    5.845044    6.670538    7.275554
    2.500000    5.717863    6.646680    8.417630
    2.600000    5.932780    6.839447    8.992216
    2.700000    6.395105    7.194520    9.330997
    2.800000    6.989851    7.577454    9.765632
    2.900000    7.687585    7.858112    9.996510
    3.000000    8.410835    8.082364    9.846604
    3.100000    8.916094    8.455158    9.528616
    3.200000    9.040238    9.081619    9.227238
    3.300000    9.004563    9.685536    8.928761
    3.400000    9.083823    9.838658    8.595119
    3.500000    9.320753    9.580645    8.323017
    3.600000    9.777487    9.337488    8.234313
    3.700000   10.341448    9.270668    8.267157
    3.800000   10.457306    9.245567    8.226415
    3.900000    9.912267    9.235400    8.116459
    4.000000    9.270313    9.300387    8.133986
    4.100000    9.009665    9.368642    8.312696
    4.200000    9.071783    9.310203    8.462723
    4.300000    9.155330    9.121609    8.387718
    4.400000    9.009360    8.912887    8.049373
    4.500000    8.691176    8.784350    7.575090
    4.600000    8.405369    8.788314    7.163733
    4.700000    8.099009    8.896796    6.946160
    4.800000    7.637554    8.948056    6.892492
    4.900000    7.151968    8.786928    6.885068
    5.000000    6.785095    8.406969    6.841541
    5.100000    6.497134    7.868112    6.722201
    5.200000    6.264638    7.235946    6.514289
    5.300000    6.077337    6.641844    6.338570
    5.400000    5.851292    6.221503    6.341380
    5.500000    5.541561    6.002556    6.414802
    5.600000    5.205705    5.911058    6.341626
    5.700000    4.948884    5.853121    6.133207
    5.800000    4.839295    5.778361    5.921140
    5.900000    4.812499    5.672723    5.697162
    6.000000    4.737354    5.562170    5.407743
    6.100000    4.604289    5.497102    5.115455
    6.200000    4.507174    5.486713    4.931358
    6.300000    4.452133    5.485455    4.912879
    6.400000    4.349610    5.432665    5.012369
    6.500000    4.195242    5.303963    5.079584
    6.600000    4.074534    5.109291    5.025929
    6.700000    4.009133    4.865782    4.895586
    6.800000    3.964044    4.605402    4.703071
    6.900000    3.923312    4.348240    4.402043
    7.000000    3.868286    4.097995    4.033149
    7.100000    3.781961    3.867039    3.722041
    7.200000    3.695167    3.658752    3.512550
    7.300000    3.673313    3.475207    3.343592
    7.400000    3.736449    3.336722    3.188329
    7.500000    3.786316    3.257175    3.067144
    7.600000    3.686641    3.220704    2.966979
    7.700000    3.432028    3.225400    2.872716
    7.800000    3.129193    3.287456    2.805047
    7.900000    2.852953    3.348034    2.781232
    8.000000    2.654626    3.309315    2.776113
    8.100000    2.592322    3.180718    2.725284
    8.200000    2.648740    3.072939    2.622381
    8.300000    2.712451    3.060003    2.564215
    8.400000    2.689417    3.118002    2.610474
    8.500000    2.597983    3.160042    2.708725
    8.600000    2.522256    3.123596    2.795482
    8.700000    2.502220    3.029807    2.842291
    8.800000    2.504785    2.916613    2.825463
    8.900000    2.496413    2.812330    2.773775
    9.000000    2.486439    2.758746    2.784959
    9.100000    2.484132    2.746112    2.915809
    9.200000    2.481622    2.728454    3.109674
    9.300000    2.466078    2.708418    3.245334
    9.400000    2.440792    2.714323    3.267501
    9.500000    2.447708    2.759836    3.252571
    9.600000    2.514496    2.872983    3.320249
    9.700000    2.622065    3.088927    3.514249
    9.800000    2.751988    3.397746    3.783352
    9.900000    2.869097    3.732726    4.051785
   10.000000    2.906080    3.987580    4.267326
   10.100000    2.848122    4.068950    4.385380
   10.200000    2.749658    3.969312    4.363950
   10.300000    2.654663    3.749938    4.220387
   10.500000    2.469050    3.137353    3.823704
   11.000000    1.935577    1.933050    2.308808
   11.500000    1.543237    1.447122    1.674493
   12.000000    1.691652    1.526832    1.830058
   12.500000    2.182150    1.784942    1.846775
   13.000000    1.514968    1.409655    1.394432
   13.500000    1.042373    0.966148    1.013245
   14.000000    0.959352    0.873643    0.881260
   14.500000    0.871202    0.782467    0.815178
   15.000000    0.817326    0.683174    0.726954
   15.500000    0.759206    0.634606    0.638443
   16.000000    0.715123    0.623405    0.600043
   16.500000    0.668168    0.605560    0.564563
   17.000000    0.625313    0.585948    0.551320
   17.500000    0.592521    0.588156    0.522048
   18.000000    0.604061    0.567992    0.481840
   18.500000    0.541069    0.523131    0.455637
   19.000000    0.483702    0.479581    0.448746
   19.500000    0.435533    0.452806    0.425585
   20.000000    0.410198    0.420988    0.410898
   20.500000    0.386293    0.395104    0.380118
   21.000000    0.361569    0.371493    0.366233
   21.500000    0.346394    0.373394    0.349503
   22.000000    0.337478    0.351317    0.336593
   22.500000    0.322858    0.333384    0.322111
```

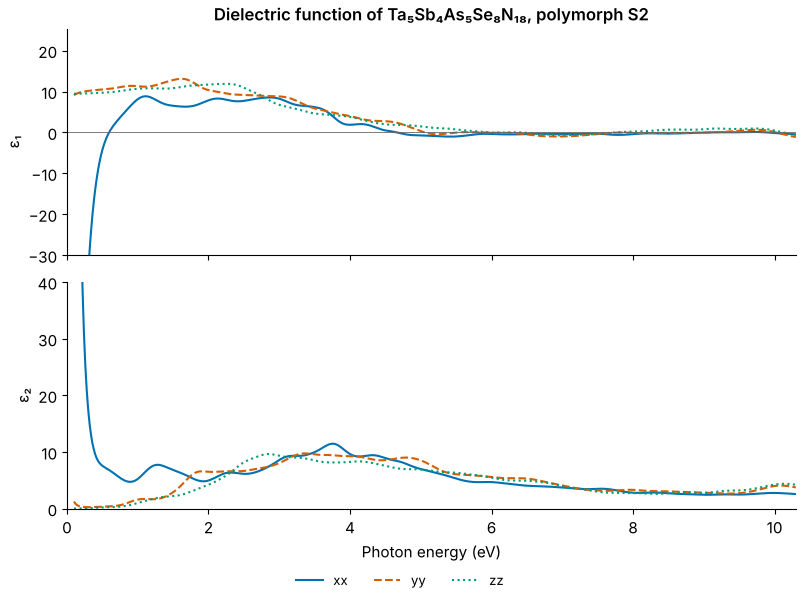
The real (top) and imaginary (bottom) diagonal parts of the dielectric tensor from independent transitions in r²SCAN+rVV10, with the free electrons' term. It is drawn from 0.1 eV, with the scales cut.

The table gives the tensor that results, in the axes above, each value as a mean over 0.02 eV. The complex index is n + ik = √ε, the absorption coefficient is α = 4πk/λ, and the reflectance face on is |(√ε − 1)/(√ε + 1)|². In the table n, k and α are those of the mean of the tensor's diagonal, and R is the mean over its three principal polarisations.

| Energy (eV) | ε₁ xx | ε₁ yy | ε₁ zz | ε₂ xx | ε₂ yy | ε₂ zz | n | k | α (1/µm) | R (%) |
| --- | --- | --- | --- | --- | --- | --- | --- | --- | --- | --- |
| 0.2 | -84.17 | 9.85 | 9.49 | 49.77 | 0.36 | 0.05 | 1.691 | 4.947 | 10.03 | 47.6 |
| 0.3 | -34.45 | 10.15 | 9.55 | 17.52 | 0.27 | 0.10 | 1.185 | 2.514 | 7.64 | 46.6 |
| 0.4 | -13.83 | 10.33 | 9.63 | 9.57 | 0.30 | 0.16 | 1.727 | 0.968 | 3.93 | 43.3 |
| 0.5 | -4.30 | 10.47 | 9.71 | 7.58 | 0.36 | 0.23 | 2.371 | 0.574 | 2.91 | 35.8 |
| 0.6 | 0.14 | 10.64 | 9.81 | 6.80 | 0.41 | 0.27 | 2.662 | 0.469 | 2.85 | 30.1 |
| 0.7 | 2.62 | 10.91 | 9.98 | 5.90 | 0.52 | 0.32 | 2.827 | 0.397 | 2.82 | 27.6 |
| 0.8 | 4.62 | 11.22 | 10.23 | 5.07 | 0.79 | 0.43 | 2.969 | 0.353 | 2.86 | 27.0 |
| 0.9 | 6.52 | 11.38 | 10.49 | 4.75 | 1.23 | 0.67 | 3.097 | 0.358 | 3.27 | 27.6 |
| 1.0 | 8.11 | 11.29 | 10.68 | 5.25 | 1.61 | 1.01 | 3.193 | 0.411 | 4.16 | 28.8 |
| 1.1 | 8.83 | 11.18 | 10.77 | 6.42 | 1.71 | 1.36 | 3.240 | 0.488 | 5.44 | 29.7 |
| 1.2 | 8.45 | 11.34 | 10.79 | 7.47 | 1.67 | 1.70 | 3.240 | 0.557 | 6.77 | 30.3 |
| 1.3 | 7.53 | 11.78 | 10.74 | 7.74 | 1.77 | 1.97 | 3.221 | 0.594 | 7.83 | 30.5 |
| 1.4 | 6.83 | 12.33 | 10.70 | 7.36 | 2.19 | 2.13 | 3.213 | 0.606 | 8.60 | 30.5 |
| 1.5 | 6.51 | 12.80 | 10.81 | 6.85 | 2.91 | 2.22 | 3.228 | 0.619 | 9.40 | 30.5 |
| 1.6 | 6.34 | 13.09 | 11.06 | 6.37 | 3.94 | 2.41 | 3.254 | 0.652 | 10.57 | 30.6 |
| 1.7 | 6.30 | 12.89 | 11.33 | 5.81 | 5.23 | 2.77 | 3.267 | 0.705 | 12.14 | 30.6 |
| 1.8 | 6.55 | 12.04 | 11.51 | 5.22 | 6.26 | 3.25 | 3.256 | 0.754 | 13.76 | 30.4 |
| 1.9 | 7.14 | 11.00 | 11.61 | 4.86 | 6.60 | 3.73 | 3.244 | 0.781 | 15.03 | 30.4 |
| 2.0 | 7.85 | 10.34 | 11.71 | 4.98 | 6.53 | 4.23 | 3.258 | 0.805 | 16.31 | 30.7 |
| 2.1 | 8.26 | 10.01 | 11.81 | 5.53 | 6.51 | 4.81 | 3.280 | 0.856 | 18.22 | 31.2 |
| 2.2 | 8.18 | 9.70 | 11.86 | 6.13 | 6.59 | 5.48 | 3.281 | 0.924 | 20.61 | 31.7 |
| 2.3 | 7.82 | 9.40 | 11.85 | 6.38 | 6.61 | 6.29 | 3.265 | 0.984 | 22.94 | 31.9 |
| 2.4 | 7.61 | 9.23 | 11.58 | 6.29 | 6.59 | 7.29 | 3.248 | 1.035 | 25.18 | 32.0 |
| 2.5 | 7.71 | 9.18 | 10.92 | 6.16 | 6.67 | 8.19 | 3.232 | 1.084 | 27.46 | 32.1 |
| 2.6 | 8.02 | 9.11 | 10.14 | 6.24 | 6.86 | 8.77 | 3.220 | 1.132 | 29.83 | 32.4 |
| 2.7 | 8.31 | 9.00 | 9.37 | 6.59 | 7.07 | 9.25 | 3.211 | 1.189 | 32.54 | 32.8 |
| 2.8 | 8.50 | 8.92 | 8.44 | 7.11 | 7.30 | 9.61 | 3.192 | 1.254 | 35.58 | 33.3 |
| 2.9 | 8.53 | 8.88 | 7.46 | 7.80 | 7.60 | 9.61 | 3.166 | 1.317 | 38.71 | 33.8 |
| 3.0 | 8.24 | 8.81 | 6.75 | 8.60 | 8.06 | 9.34 | 3.137 | 1.382 | 42.01 | 34.2 |
| 3.1 | 7.58 | 8.58 | 6.31 | 9.19 | 8.66 | 9.13 | 3.098 | 1.452 | 45.62 | 34.5 |
| 3.2 | 6.91 | 8.06 | 5.91 | 9.34 | 9.29 | 9.05 | 3.042 | 1.516 | 49.18 | 34.8 |
| 3.3 | 6.56 | 7.27 | 5.45 | 9.34 | 9.70 | 8.97 | 2.980 | 1.566 | 52.39 | 34.9 |
| 3.4 | 6.41 | 6.46 | 4.99 | 9.55 | 9.74 | 8.81 | 2.920 | 1.604 | 55.27 | 34.9 |
| 3.5 | 6.19 | 5.88 | 4.63 | 9.99 | 9.59 | 8.53 | 2.870 | 1.633 | 57.92 | 34.9 |
| 3.6 | 5.75 | 5.49 | 4.45 | 10.66 | 9.50 | 8.28 | 2.834 | 1.673 | 61.03 | 35.1 |
| 3.7 | 4.76 | 5.08 | 4.35 | 11.34 | 9.48 | 8.18 | 2.783 | 1.737 | 65.13 | 35.6 |
| 3.8 | 3.30 | 4.65 | 4.20 | 11.38 | 9.40 | 8.17 | 2.694 | 1.791 | 68.98 | 36.0 |
| 3.9 | 2.17 | 4.32 | 4.01 | 10.58 | 9.30 | 8.18 | 2.597 | 1.801 | 71.18 | 35.9 |
| 4.0 | 1.88 | 3.99 | 3.79 | 9.66 | 9.27 | 8.27 | 2.533 | 1.789 | 72.53 | 35.5 |
| 4.1 | 2.01 | 3.57 | 3.42 | 9.23 | 9.22 | 8.36 | 2.492 | 1.793 | 74.50 | 35.4 |
| 4.2 | 2.00 | 3.15 | 2.96 | 9.29 | 9.03 | 8.30 | 2.448 | 1.813 | 77.18 | 35.5 |
| 4.3 | 1.59 | 2.89 | 2.54 | 9.45 | 8.75 | 8.11 | 2.390 | 1.835 | 79.97 | 35.7 |
| 4.4 | 0.96 | 2.81 | 2.23 | 9.32 | 8.57 | 7.84 | 2.324 | 1.845 | 82.28 | 35.7 |
| 4.5 | 0.50 | 2.75 | 2.00 | 8.92 | 8.58 | 7.56 | 2.267 | 1.842 | 84.02 | 35.7 |
| 4.6 | 0.22 | 2.57 | 1.86 | 8.59 | 8.74 | 7.28 | 2.225 | 1.844 | 85.97 | 35.7 |
| 4.7 | -0.14 | 2.19 | 1.83 | 8.32 | 8.95 | 7.08 | 2.181 | 1.861 | 88.65 | 35.9 |
| 4.8 | -0.50 | 1.60 | 1.79 | 7.89 | 9.03 | 6.99 | 2.120 | 1.879 | 91.43 | 36.3 |
| 4.9 | -0.67 | 0.94 | 1.68 | 7.39 | 8.89 | 6.97 | 2.053 | 1.888 | 93.75 | 36.5 |
| 5.0 | -0.72 | 0.32 | 1.48 | 7.01 | 8.53 | 6.92 | 1.982 | 1.889 | 95.74 | 36.6 |
| 5.1 | -0.80 | -0.18 | 1.26 | 6.69 | 7.97 | 6.80 | 1.904 | 1.879 | 97.14 | 36.6 |
| 5.2 | -0.88 | -0.43 | 1.10 | 6.38 | 7.29 | 6.62 | 1.830 | 1.848 | 97.41 | 36.2 |
| 5.3 | -0.96 | -0.39 | 1.03 | 6.07 | 6.68 | 6.47 | 1.775 | 1.805 | 96.95 | 35.6 |
| 5.4 | -1.02 | -0.20 | 0.93 | 5.71 | 6.28 | 6.42 | 1.738 | 1.766 | 96.63 | 34.9 |
| 5.5 | -0.98 | -0.02 | 0.74 | 5.32 | 6.08 | 6.36 | 1.708 | 1.733 | 96.62 | 34.4 |
| 5.6 | -0.84 | 0.08 | 0.54 | 4.99 | 6.00 | 6.21 | 1.682 | 1.703 | 96.68 | 33.7 |
| 5.7 | -0.63 | 0.07 | 0.41 | 4.77 | 5.93 | 6.04 | 1.663 | 1.678 | 96.94 | 33.1 |
| 5.8 | -0.43 | 0.02 | 0.27 | 4.69 | 5.83 | 5.90 | 1.647 | 1.662 | 97.69 | 32.7 |
| 5.9 | -0.34 | -0.04 | 0.10 | 4.71 | 5.72 | 5.72 | 1.626 | 1.655 | 98.95 | 32.5 |
| 6.0 | -0.38 | -0.08 | -0.02 | 4.70 | 5.58 | 5.47 | 1.596 | 1.645 | 100.05 | 32.5 |
| 6.1 | -0.44 | -0.08 | -0.04 | 4.60 | 5.46 | 5.22 | 1.567 | 1.626 | 100.54 | 32.2 |
| 6.2 | -0.48 | -0.08 | 0.01 | 4.46 | 5.40 | 5.05 | 1.548 | 1.606 | 100.93 | 31.8 |
| 6.3 | -0.48 | -0.14 | 0.05 | 4.32 | 5.40 | 4.98 | 1.535 | 1.595 | 101.87 | 31.7 |
| 6.4 | -0.45 | -0.27 | 0.03 | 4.18 | 5.39 | 4.96 | 1.519 | 1.594 | 103.40 | 31.7 |
| 6.5 | -0.39 | -0.48 | -0.09 | 4.06 | 5.32 | 4.94 | 1.494 | 1.597 | 105.23 | 31.9 |
| 6.6 | -0.33 | -0.69 | -0.25 | 4.01 | 5.15 | 4.84 | 1.460 | 1.599 | 106.95 | 32.1 |
| 6.7 | -0.33 | -0.86 | -0.39 | 3.98 | 4.90 | 4.70 | 1.420 | 1.594 | 108.26 | 32.3 |
| 6.8 | -0.35 | -0.95 | -0.53 | 3.91 | 4.62 | 4.54 | 1.377 | 1.583 | 109.08 | 32.4 |
| 6.9 | -0.36 | -0.97 | -0.67 | 3.83 | 4.35 | 4.30 | 1.331 | 1.563 | 109.31 | 32.3 |
| 7.0 | -0.37 | -0.97 | -0.72 | 3.76 | 4.10 | 3.99 | 1.289 | 1.532 | 108.72 | 32.0 |
| 7.1 | -0.38 | -0.93 | -0.65 | 3.67 | 3.85 | 3.72 | 1.255 | 1.493 | 107.46 | 31.4 |
| 7.2 | -0.38 | -0.84 | -0.57 | 3.57 | 3.62 | 3.55 | 1.231 | 1.453 | 106.01 | 30.5 |
| 7.3 | -0.33 | -0.70 | -0.53 | 3.48 | 3.42 | 3.40 | 1.215 | 1.413 | 104.52 | 29.6 |
| 7.4 | -0.26 | -0.54 | -0.49 | 3.47 | 3.29 | 3.21 | 1.208 | 1.374 | 103.07 | 28.6 |
| 7.5 | -0.27 | -0.39 | -0.38 | 3.52 | 3.21 | 3.00 | 1.208 | 1.344 | 102.13 | 27.7 |
| 7.6 | -0.41 | -0.25 | -0.21 | 3.52 | 3.17 | 2.87 | 1.206 | 1.320 | 101.70 | 27.0 |
| 7.7 | -0.55 | -0.11 | -0.05 | 3.38 | 3.17 | 2.81 | 1.203 | 1.298 | 101.28 | 26.3 |
| 7.8 | -0.60 | -0.02 | 0.07 | 3.17 | 3.25 | 2.79 | 1.202 | 1.277 | 100.92 | 25.8 |
| 7.9 | -0.54 | -0.04 | 0.16 | 2.96 | 3.33 | 2.79 | 1.201 | 1.259 | 100.83 | 25.4 |
| 8.0 | -0.41 | -0.13 | 0.21 | 2.83 | 3.33 | 2.77 | 1.198 | 1.243 | 100.75 | 24.9 |
| 8.1 | -0.27 | -0.18 | 0.25 | 2.80 | 3.24 | 2.73 | 1.195 | 1.223 | 100.42 | 24.3 |
| 8.2 | -0.20 | -0.16 | 0.32 | 2.83 | 3.16 | 2.65 | 1.197 | 1.203 | 100.00 | 23.7 |
| 8.3 | -0.22 | -0.12 | 0.45 | 2.86 | 3.11 | 2.61 | 1.204 | 1.188 | 99.90 | 23.2 |
| 8.4 | -0.26 | -0.10 | 0.59 | 2.82 | 3.09 | 2.64 | 1.210 | 1.178 | 100.32 | 23.0 |
| 8.5 | -0.28 | -0.11 | 0.68 | 2.73 | 3.06 | 2.72 | 1.212 | 1.172 | 100.94 | 22.9 |
| 8.6 | -0.25 | -0.11 | 0.70 | 2.65 | 3.01 | 2.81 | 1.213 | 1.164 | 101.50 | 22.8 |
| 8.7 | -0.20 | -0.10 | 0.68 | 2.59 | 2.97 | 2.87 | 1.212 | 1.159 | 102.19 | 22.7 |
| 8.8 | -0.17 | -0.09 | 0.65 | 2.55 | 2.92 | 2.86 | 1.206 | 1.151 | 102.66 | 22.5 |
| 8.9 | -0.13 | -0.07 | 0.68 | 2.50 | 2.86 | 2.80 | 1.201 | 1.132 | 102.12 | 22.0 |
| 9.0 | -0.06 | -0.03 | 0.80 | 2.46 | 2.81 | 2.79 | 1.211 | 1.109 | 101.18 | 21.3 |
| 9.1 | 0.01 | 0.01 | 0.92 | 2.47 | 2.77 | 2.88 | 1.232 | 1.098 | 101.26 | 20.9 |
| 9.2 | 0.05 | 0.06 | 0.96 | 2.51 | 2.71 | 3.04 | 1.251 | 1.100 | 102.55 | 20.8 |
| 9.3 | 0.04 | 0.16 | 0.91 | 2.53 | 2.67 | 3.16 | 1.261 | 1.105 | 104.17 | 20.8 |
| 9.4 | 0.03 | 0.29 | 0.85 | 2.52 | 2.68 | 3.21 | 1.269 | 1.104 | 105.21 | 20.7 |
| 9.5 | 0.06 | 0.43 | 0.86 | 2.50 | 2.75 | 3.23 | 1.287 | 1.098 | 105.75 | 20.4 |
| 9.6 | 0.11 | 0.56 | 0.93 | 2.53 | 2.89 | 3.32 | 1.322 | 1.102 | 107.24 | 20.3 |
| 9.7 | 0.12 | 0.65 | 0.97 | 2.60 | 3.12 | 3.51 | 1.363 | 1.130 | 111.05 | 20.9 |
| 9.8 | 0.09 | 0.63 | 0.93 | 2.69 | 3.44 | 3.77 | 1.395 | 1.183 | 117.46 | 22.1 |
| 9.9 | -0.01 | 0.45 | 0.76 | 2.77 | 3.77 | 4.04 | 1.405 | 1.255 | 125.91 | 23.9 |
| 10.0 | -0.14 | 0.09 | 0.47 | 2.79 | 4.02 | 4.27 | 1.385 | 1.333 | 135.12 | 26.0 |
| 10.1 | -0.27 | -0.36 | 0.09 | 2.75 | 4.09 | 4.39 | 1.336 | 1.401 | 143.42 | 28.1 |
| 10.2 | -0.38 | -0.78 | -0.31 | 2.67 | 3.98 | 4.37 | 1.269 | 1.449 | 149.75 | 30.0 |
| 10.5 | -0.57 | -1.53 | -1.21 | 2.38 | 3.14 | 3.84 | 1.050 | 1.486 | 158.10 | 34.2 |
| 11.0 | -0.51 | -1.36 | -1.53 | 1.88 | 1.91 | 2.35 | 0.777 | 1.318 | 146.89 | 36.2 |
| 11.5 | -0.29 | -0.82 | -0.88 | 1.55 | 1.46 | 1.64 | 0.716 | 1.083 | 126.19 | 30.6 |
| 12.0 | 0.23 | -0.29 | -0.50 | 1.77 | 1.53 | 1.81 | 0.874 | 0.975 | 118.57 | 22.1 |
| 12.5 | -0.25 | -0.51 | -0.66 | 2.27 | 1.79 | 1.85 | 0.881 | 1.118 | 141.59 | 26.8 |
| 13.0 | -0.94 | -0.78 | -0.88 | 1.57 | 1.41 | 1.40 | 0.645 | 1.132 | 149.18 | 35.3 |
| 13.5 | -0.60 | -0.60 | -0.71 | 1.10 | 0.96 | 1.00 | 0.531 | 0.959 | 131.25 | 35.0 |
| 14.0 | -0.38 | -0.40 | -0.43 | 0.97 | 0.88 | 0.89 | 0.547 | 0.838 | 118.95 | 29.4 |
| 14.5 | -0.28 | -0.28 | -0.34 | 0.85 | 0.77 | 0.81 | 0.531 | 0.765 | 112.38 | 27.5 |
| 15.0 | -0.15 | -0.18 | -0.25 | 0.77 | 0.69 | 0.73 | 0.530 | 0.689 | 104.70 | 24.7 |
| 15.5 | -0.05 | -0.04 | -0.15 | 0.73 | 0.63 | 0.64 | 0.545 | 0.614 | 96.39 | 21.2 |
| 16.0 | 0.01 | 0.05 | -0.03 | 0.70 | 0.64 | 0.60 | 0.570 | 0.564 | 91.41 | 18.1 |
| 16.5 | 0.07 | 0.08 | 0.03 | 0.65 | 0.60 | 0.56 | 0.578 | 0.524 | 87.57 | 16.4 |
| 17.0 | 0.11 | 0.15 | 0.11 | 0.62 | 0.59 | 0.55 | 0.599 | 0.489 | 84.25 | 14.3 |
| 17.5 | 0.17 | 0.17 | 0.13 | 0.59 | 0.59 | 0.52 | 0.613 | 0.465 | 82.41 | 13.0 |
| 18.0 | 0.16 | 0.18 | 0.18 | 0.61 | 0.56 | 0.48 | 0.611 | 0.450 | 82.07 | 12.6 |
| 18.5 | 0.16 | 0.19 | 0.23 | 0.55 | 0.52 | 0.45 | 0.608 | 0.418 | 78.34 | 11.9 |
| 19.0 | 0.19 | 0.24 | 0.26 | 0.49 | 0.47 | 0.45 | 0.615 | 0.385 | 74.16 | 10.8 |
| 19.5 | 0.22 | 0.27 | 0.29 | 0.44 | 0.46 | 0.43 | 0.622 | 0.354 | 70.03 | 9.8 |
| 20.0 | 0.27 | 0.28 | 0.32 | 0.41 | 0.42 | 0.41 | 0.628 | 0.330 | 66.86 | 9.0 |
| 20.5 | 0.29 | 0.31 | 0.34 | 0.39 | 0.39 | 0.38 | 0.637 | 0.305 | 63.41 | 8.1 |
| 21.0 | 0.33 | 0.35 | 0.37 | 0.36 | 0.37 | 0.36 | 0.653 | 0.281 | 59.77 | 7.1 |
| 21.5 | 0.36 | 0.37 | 0.39 | 0.35 | 0.37 | 0.35 | 0.667 | 0.265 | 57.82 | 6.4 |
| 22.0 | 0.38 | 0.38 | 0.40 | 0.34 | 0.35 | 0.33 | 0.673 | 0.253 | 56.44 | 6.0 |
| 22.5 | 0.39 | 0.39 | 0.43 | 0.32 | 0.34 | 0.32 | 0.678 | 0.242 | 55.23 | 5.7 |

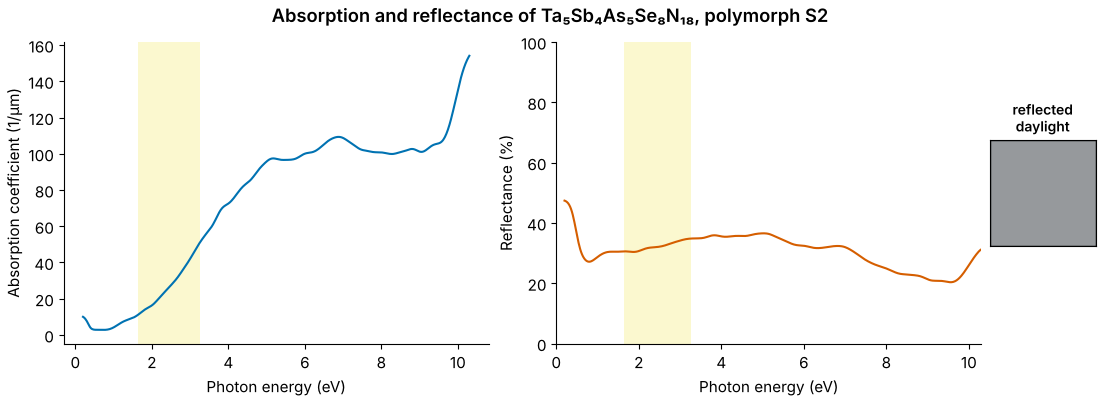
The absorption coefficient of the mean permittivity (left), and the reflectance face on as a mean over polarisations, smoothed by 0.05 eV (middle). Yellow marks the visible range. The square is the colour of reflected daylight.

Reflected daylight has the CIELAB coordinates L* 63, a* 0, b* -2, which is grey.

These are the most prominent peaks of the mean ε₂ between bands below 10 eV, after smoothing by 0.1 eV.

| Energy (eV) | ε₂ |
| --- | --- |
| 3.72 | 9.58 |

#### Energy loss and films

A fast electron loses energy in proportion to −Im(1/ε), which peaks at a plasmon, where ε₁ passes through zero. A peak at which ε₁ stays far from zero comes from transitions between bands, and the main plasmon can lie above the range shown. Local fields, which are left out, move such peaks.

A free-standing film of thickness d passes the share |(1 − r²) e^(iδ) / (1 − r² e^(2iδ))|² of the light, with r = (√ε − 1)/(√ε + 1) and δ = 2π √ε d/λ. The table gives it in %, for the mean permittivity.

| Wavelength (nm) | 5 nm | 20 nm | 50 nm |
| --- | --- | --- | --- |
| 193 | 50.9 | 11.4 | 0.5 |
| 248 | 45.8 | 10.3 | 0.6 |
| 355 | 49.2 | 14.6 | 3.2 |
| 405 | 53.7 | 17.4 | 6.0 |
| 486 | 63.3 | 23.8 | 11.9 |
| 589 | 72.6 | 31.5 | 16.7 |
| 656 | 76.9 | 36.6 | 18.8 |
| 1064 | 89.0 | 58.2 | 29.6 |
| 1550 | 95.3 | 78.8 | 50.9 |
| 2500 | 96.6 | 86.7 | 69.8 |

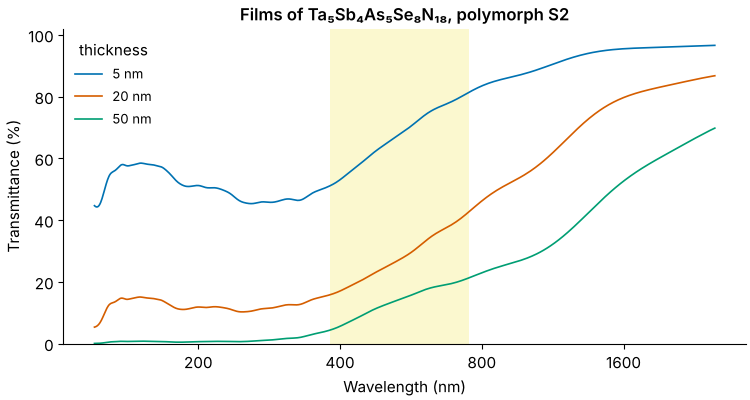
The transmittance of free-standing films of fine grains. Yellow marks the visible range.

#### Error bars

Each value was found again on each mesh alone. Its error bar is their standard deviation. The meshes are close to each other, and all have the same count along a₂ and a₃, so that covers only part of the sampling's error, and not the smearing, the functional or the assumed damping. Every mesh has the carriers' plasma energies, whose own error is left out.

|  | Value | 5×2×2 | 6×2×2 | 7×2×2 | ± |
| --- | --- | --- | --- | --- | --- |
| Plasma edge along x, where ε₁ first rises through zero (eV) | 0.60 | 0.57 | 0.60 | 0.68 | 0.05 |
| Reflectance at 193 nm (%) | 31.7 | 31.5 | 32.0 | 31.6 | 0.3 |
| Reflectance at 450 nm (%) | 33.1 | 33.0 | 33.1 | 33.2 | 0.1 |
| Reflectance at 589 nm (%) | 31.2 | 31.1 | 31.4 | 31.3 | 0.2 |
| Reflectance at 1550 nm (%) | 27.0 | 28.2 | 26.2 | 27.9 | 1.1 |

#### Limits

n, k, α, the loss function and the films use the plain mean of ε, which is rough wherever ε₁ has unlike signs along the axes.





Further known sources of error: the limited number of empty bands.

## Fermi surface and conduction of Ta5Sb4As5Se8N18 (S2)

The bands are VASP's, in r²SCAN, with a Hubbard U where the polymorph has one.

The values are those of state S2, which stands for the polymorph.

The cell, in Å, is the one relaxed in r²SCAN+rVV10, with 40 atoms. Tensors are in its Cartesian frame.

```
    3.5459    -0.0001     0.0001
   -1.7680    11.5773     0.0028
   -1.2152    -2.5703    21.3381
```

The density was found in r²SCAN without spin polarisation or U, in VASP, with plane waves to 500 eV on a 9×3×2 mesh. The levels were then calculated on a 20×6×4 mesh, at 244 distinct points, and BoltzTraP2's Fourier series carried them to a 147×45×25 one. All that took 5689 s on 60 CPUs (AMD EPYC). These are the levels of the 6 bands that come nearest to the Fermi level, in eV from VASP's value of it, at the 120 points where one is nearest.

| k | Band 166 | Band 167 | Band 168 | Band 169 | Band 170 | Band 171 |
| --- | --- | --- | --- | --- | --- | --- |
| (0.1, 0.167, 0) | −0.698 | −0.415 | −0.008 | 0.485 | 0.946 | 1.207 |
| (−0.1, 0.167, 0) | −0.686 | −0.405 | −0.008 | 0.480 | 1.005 | 1.220 |
| (−0.1, 0.333, 0) | −0.694 | −0.418 | −0.008 | 0.489 | 0.904 | 1.196 |
| (0.1, 0.167, 0.25) | −0.698 | −0.415 | −0.008 | 0.485 | 0.946 | 1.207 |
| (−0.1, 0.167, 0.25) | −0.686 | −0.405 | −0.008 | 0.480 | 1.004 | 1.221 |
| (−0.1, 0.333, 0.25) | −0.693 | −0.419 | −0.008 | 0.489 | 0.904 | 1.196 |
| (0.1, −0.333, 0.25) | −0.693 | −0.419 | −0.008 | 0.489 | 0.904 | 1.196 |
| (0.1, −0.167, 0.25) | −0.686 | −0.405 | −0.008 | 0.480 | 1.005 | 1.220 |
| (−0.1, −0.167, 0.25) | −0.698 | −0.415 | −0.008 | 0.485 | 0.946 | 1.207 |
| (0.1, 0.167, 0.5) | −0.698 | −0.415 | −0.008 | 0.485 | 0.946 | 1.207 |
| (−0.1, 0.167, 0.5) | −0.686 | −0.405 | −0.008 | 0.480 | 1.004 | 1.221 |
| (−0.1, 0.333, 0.5) | −0.693 | −0.419 | −0.008 | 0.489 | 0.904 | 1.196 |
| (0.1, 0, 0) | −0.681 | −0.399 | −0.009 | 0.477 | 1.031 | 1.232 |
| (0.1, 0, 0.25) | −0.681 | −0.399 | −0.009 | 0.477 | 1.031 | 1.232 |
| (−0.1, 0, 0.25) | −0.681 | −0.399 | −0.009 | 0.477 | 1.031 | 1.232 |
| (0.1, 0, 0.5) | −0.681 | −0.399 | −0.009 | 0.477 | 1.031 | 1.232 |
| (0.1, 0.333, 0) | −0.659 | −0.415 | −0.012 | 0.488 | 0.862 | 1.193 |
| (0.1, 0.333, 0.25) | −0.659 | −0.415 | −0.012 | 0.488 | 0.862 | 1.193 |
| (−0.1, −0.333, 0.25) | −0.659 | −0.415 | −0.012 | 0.488 | 0.862 | 1.193 |
| (0.1, 0.333, 0.5) | −0.658 | −0.415 | −0.012 | 0.488 | 0.862 | 1.193 |
| (0.1, 0.5, 0) | −0.641 | −0.411 | −0.014 | 0.487 | 0.847 | 1.192 |
| (0.1, 0.5, 0.25) | −0.641 | −0.411 | −0.014 | 0.487 | 0.847 | 1.191 |
| (−0.1, 0.5, 0.25) | −0.641 | −0.411 | −0.014 | 0.487 | 0.847 | 1.191 |
| (0.1, 0.5, 0.5) | −0.641 | −0.411 | −0.014 | 0.488 | 0.847 | 1.191 |
| (−0.2, 0.167, 0) | −0.912 | −0.765 | −0.617 | −0.017 | 0.261 | 0.960 |
| (−0.2, 0.167, 0.25) | −0.912 | −0.765 | −0.617 | −0.017 | 0.261 | 0.960 |
| (0.2, −0.167, 0.25) | −0.912 | −0.765 | −0.617 | −0.017 | 0.261 | 0.959 |
| (−0.2, 0.167, 0.5) | −0.912 | −0.765 | −0.617 | −0.017 | 0.261 | 0.959 |
| (0.2, 0, 0) | −0.897 | −0.764 | −0.621 | −0.021 | 0.261 | 0.960 |
| (0.2, 0, 0.25) | −0.897 | −0.764 | −0.621 | −0.021 | 0.261 | 0.960 |
| (−0.2, 0, 0.25) | −0.897 | −0.764 | −0.621 | −0.021 | 0.261 | 0.960 |
| (0.2, 0, 0.5) | −0.897 | −0.764 | −0.621 | −0.021 | 0.261 | 0.960 |
| (−0.2, 0.333, 0) | −0.831 | −0.757 | −0.650 | −0.051 | 0.260 | 0.969 |
| (−0.2, 0.333, 0.25) | −0.831 | −0.757 | −0.650 | −0.051 | 0.260 | 0.968 |
| (0.2, −0.333, 0.25) | −0.831 | −0.757 | −0.650 | −0.051 | 0.260 | 0.968 |
| (−0.2, 0.333, 0.5) | −0.831 | −0.757 | −0.650 | −0.051 | 0.260 | 0.968 |
| (0.2, 0.167, 0) | −0.820 | −0.754 | −0.658 | −0.061 | 0.260 | 0.973 |
| (0.2, 0.167, 0.25) | −0.820 | −0.754 | −0.658 | −0.061 | 0.260 | 0.972 |
| (−0.2, −0.167, 0.25) | −0.820 | −0.754 | −0.658 | −0.061 | 0.259 | 0.973 |
| (0.2, 0.167, 0.5) | −0.820 | −0.754 | −0.658 | −0.061 | 0.260 | 0.972 |
| (0.2, 0.5, 0) | −0.798 | −0.745 | −0.682 | −0.099 | 0.261 | 0.995 |
| (0.2, 0.5, 0.25) | −0.798 | −0.745 | −0.682 | −0.099 | 0.261 | 0.994 |
| (−0.2, 0.5, 0.25) | −0.799 | −0.745 | −0.682 | −0.099 | 0.261 | 0.995 |
| (0.2, 0.5, 0.5) | −0.798 | −0.745 | −0.682 | −0.099 | 0.261 | 0.994 |
| (0.2, 0.333, 0) | −0.797 | −0.746 | −0.683 | −0.105 | 0.261 | 0.999 |
| (0.2, 0.333, 0.25) | −0.796 | −0.746 | −0.683 | −0.105 | 0.261 | 0.999 |
| (−0.2, −0.333, 0.25) | −0.796 | −0.746 | −0.683 | −0.105 | 0.261 | 0.999 |
| (0.2, 0.333, 0.5) | −0.796 | −0.746 | −0.683 | −0.105 | 0.261 | 0.998 |
| (0.25, 0.333, 0) | −0.971 | −0.911 | −0.820 | −0.316 | −0.147 | 0.854 |
| (0.25, 0.333, 0.25) | −0.971 | −0.911 | −0.819 | −0.315 | −0.147 | 0.854 |
| (−0.25, −0.333, 0.25) | −0.971 | −0.911 | −0.820 | −0.315 | −0.147 | 0.854 |
| (0.25, 0.333, 0.5) | −0.971 | −0.911 | −0.819 | −0.315 | −0.147 | 0.854 |
| (0.25, 0.5, 0) | −0.969 | −0.913 | −0.814 | −0.303 | −0.148 | 0.844 |
| (0.25, 0.5, 0.25) | −0.969 | −0.913 | −0.813 | −0.303 | −0.148 | 0.844 |
| (−0.25, 0.5, 0.25) | −0.969 | −0.913 | −0.813 | −0.303 | −0.148 | 0.844 |
| (0.25, 0.5, 0.5) | −0.969 | −0.913 | −0.813 | −0.302 | −0.148 | 0.844 |
| (0.25, 0.167, 0) | −0.972 | −0.922 | −0.800 | −0.280 | −0.151 | 0.821 |
| (0.15, 0.5, 0) | −0.681 | −0.549 | −0.349 | 0.151 | 0.725 | 0.974 |
| (0.25, 0.167, 0.25) | −0.972 | −0.922 | −0.800 | −0.279 | −0.151 | 0.821 |
| (0.15, 0.5, 0.25) | −0.681 | −0.549 | −0.349 | 0.151 | 0.725 | 0.974 |
| (−0.15, 0.5, 0.25) | −0.681 | −0.549 | −0.349 | 0.151 | 0.725 | 0.974 |
| (−0.25, −0.167, 0.25) | −0.971 | −0.923 | −0.800 | −0.279 | −0.151 | 0.821 |
| (0.25, 0.167, 0.5) | −0.971 | −0.923 | −0.800 | −0.279 | −0.151 | 0.821 |
| (0.15, 0.5, 0.5) | −0.681 | −0.549 | −0.349 | 0.151 | 0.725 | 0.974 |
| (0.15, 0.333, 0) | −0.684 | −0.549 | −0.349 | 0.153 | 0.725 | 0.975 |
| (0.15, 0.333, 0.25) | −0.684 | −0.549 | −0.349 | 0.153 | 0.725 | 0.975 |
| (−0.15, −0.333, 0.25) | −0.684 | −0.549 | −0.349 | 0.153 | 0.725 | 0.975 |
| (0.15, 0.333, 0.5) | −0.683 | −0.549 | −0.349 | 0.153 | 0.725 | 0.975 |
| (−0.25, 0.333, 0) | −0.979 | −0.937 | −0.785 | −0.252 | −0.154 | 0.791 |
| (−0.25, 0.333, 0.25) | −0.979 | −0.937 | −0.785 | −0.252 | −0.154 | 0.791 |
| (0.25, −0.333, 0.25) | −0.978 | −0.937 | −0.785 | −0.252 | −0.154 | 0.790 |
| (−0.25, 0.333, 0.5) | −0.979 | −0.937 | −0.785 | −0.252 | −0.154 | 0.791 |
| (0.25, 0, 0) | −0.992 | −0.960 | −0.770 | −0.229 | −0.158 | 0.761 |
| (0.25, 0, 0.25) | −0.992 | −0.959 | −0.769 | −0.229 | −0.158 | 0.761 |
| (−0.25, 0, 0.25) | −0.991 | −0.960 | −0.770 | −0.229 | −0.158 | 0.761 |
| (0.25, 0, 0.5) | −0.991 | −0.960 | −0.769 | −0.229 | −0.158 | 0.761 |
| (−0.25, 0.167, 0) | −0.999 | −0.976 | −0.761 | −0.215 | −0.160 | 0.744 |
| (−0.25, 0.167, 0.25) | −1.000 | −0.976 | −0.761 | −0.215 | −0.160 | 0.744 |
| (0.25, −0.167, 0.25) | −0.999 | −0.976 | −0.761 | −0.215 | −0.160 | 0.744 |
| (−0.25, 0.167, 0.5) | −0.999 | −0.976 | −0.761 | −0.215 | −0.160 | 0.744 |
| (−0.15, 0.333, 0) | −0.734 | −0.541 | −0.351 | 0.187 | 0.732 | 0.991 |
| (−0.15, 0.333, 0.25) | −0.734 | −0.541 | −0.351 | 0.187 | 0.732 | 0.991 |
| (0.15, −0.333, 0.25) | −0.734 | −0.541 | −0.351 | 0.187 | 0.732 | 0.991 |
| (−0.15, 0.333, 0.5) | −0.734 | −0.541 | −0.351 | 0.187 | 0.732 | 0.991 |
| (0.15, 0.167, 0) | −0.743 | −0.538 | −0.351 | 0.190 | 0.734 | 0.995 |
| (0.15, 0.167, 0.25) | −0.743 | −0.538 | −0.351 | 0.190 | 0.734 | 0.995 |
| (−0.15, −0.167, 0.25) | −0.743 | −0.538 | −0.351 | 0.190 | 0.734 | 0.995 |
| (0.15, 0.167, 0.5) | −0.743 | −0.538 | −0.351 | 0.190 | 0.734 | 0.995 |
| (0.15, 0, 0) | −0.840 | −0.514 | −0.353 | 0.210 | 0.748 | 1.035 |
| (−0.15, 0.167, 0) | −0.831 | −0.516 | −0.353 | 0.210 | 0.747 | 1.032 |
| (−0.15, 0.167, 0.25) | −0.831 | −0.516 | −0.353 | 0.210 | 0.747 | 1.032 |
| (0.15, −0.167, 0.25) | −0.830 | −0.516 | −0.353 | 0.210 | 0.747 | 1.032 |
| (−0.15, 0.167, 0.5) | −0.830 | −0.516 | −0.353 | 0.210 | 0.747 | 1.032 |
| (0.15, 0, 0.25) | −0.840 | −0.514 | −0.353 | 0.211 | 0.748 | 1.035 |
| (−0.15, 0, 0.25) | −0.840 | −0.514 | −0.353 | 0.211 | 0.748 | 1.035 |
| (0.15, 0, 0.5) | −0.840 | −0.514 | −0.353 | 0.211 | 0.748 | 1.035 |
| (0.05, 0, 0) | −0.542 | −0.353 | 0.224 | 0.719 | 1.067 | 1.226 |
| (0.05, 0, 0.25) | −0.542 | −0.354 | 0.224 | 0.719 | 1.067 | 1.225 |
| (−0.05, 0, 0.25) | −0.542 | −0.353 | 0.224 | 0.719 | 1.067 | 1.225 |
| (0.05, 0, 0.5) | −0.542 | −0.354 | 0.224 | 0.719 | 1.067 | 1.225 |
| (−0.05, 0.167, 0) | −0.569 | −0.358 | 0.226 | 0.723 | 1.020 | 1.208 |
| (−0.05, 0.167, 0.25) | −0.569 | −0.358 | 0.226 | 0.723 | 1.020 | 1.207 |
| (0.05, −0.167, 0.25) | −0.569 | −0.358 | 0.226 | 0.723 | 1.020 | 1.207 |
| (−0.05, 0.167, 0.5) | −0.569 | −0.358 | 0.226 | 0.723 | 1.020 | 1.207 |
| (0.05, 0.167, 0) | −0.591 | −0.360 | 0.228 | 0.725 | 0.987 | 1.197 |
| (0.05, 0.167, 0.25) | −0.591 | −0.360 | 0.228 | 0.725 | 0.987 | 1.197 |
| (−0.05, −0.167, 0.25) | −0.591 | −0.360 | 0.228 | 0.725 | 0.987 | 1.197 |
| (0.05, 0.167, 0.5) | −0.591 | −0.360 | 0.228 | 0.725 | 0.987 | 1.197 |
| (0.05, 0.333, 0) | −0.676 | −0.364 | 0.230 | 0.731 | 0.884 | 1.155 |
| (−0.05, 0.333, 0) | −0.658 | −0.364 | 0.230 | 0.731 | 0.909 | 1.166 |
| (0.05, 0.5, 0) | −0.646 | −0.360 | 0.230 | 0.732 | 0.851 | 1.136 |
| (0.05, 0.333, 0.25) | −0.675 | −0.364 | 0.230 | 0.731 | 0.884 | 1.155 |
| (−0.05, 0.333, 0.25) | −0.658 | −0.364 | 0.230 | 0.731 | 0.909 | 1.167 |
| (0.05, 0.5, 0.25) | −0.646 | −0.360 | 0.230 | 0.733 | 0.851 | 1.136 |
| (−0.05, 0.5, 0.25) | −0.646 | −0.360 | 0.230 | 0.733 | 0.851 | 1.136 |
| (0.05, −0.333, 0.25) | −0.658 | −0.364 | 0.230 | 0.731 | 0.909 | 1.166 |
| (−0.05, −0.333, 0.25) | −0.676 | −0.364 | 0.230 | 0.731 | 0.884 | 1.155 |
| (0.05, 0.333, 0.5) | −0.675 | −0.364 | 0.230 | 0.731 | 0.884 | 1.155 |
| (−0.05, 0.333, 0.5) | −0.658 | −0.364 | 0.230 | 0.731 | 0.909 | 1.166 |
| (0.05, 0.5, 0.5) | −0.646 | −0.360 | 0.230 | 0.733 | 0.851 | 1.136 |

For the density VASP printed:

```
       N       E                     dE             d eps       ncg     rms          rms(c)
DAV:   1    -0.725974957819E+03   -0.72597E+03   -0.11725E+01 18870   0.175E+01    0.699E+01
DAV:   2    -0.725599876602E+03    0.37508E+00   -0.14951E+00 22455   0.112E+01    0.493E+01
DAV:   3    -0.725757549932E+03   -0.15767E+00   -0.14721E+00 22665   0.475E+00    0.982E+00
DAV:   4    -0.725656986290E+03    0.10056E+00   -0.88119E-01 22290   0.684E+00    0.113E+00
DAV:   5    -0.725604483940E+03    0.52502E-01   -0.10028E-01 22245   0.191E+00    0.101E+00
DAV:   6    -0.725598480265E+03    0.60037E-02   -0.25516E-02 23445   0.115E+00    0.625E-01
DAV:   7    -0.725598871560E+03   -0.39129E-03   -0.99776E-03 20040   0.431E-01    0.182E-01
DAV:   8    -0.725598883693E+03   -0.12133E-04   -0.15542E-03 19155   0.302E-01    0.104E-01
DAV:   9    -0.725598743172E+03    0.14052E-03   -0.92212E-04 15195   0.186E-01    0.428E-02
DAV:  10    -0.725598740735E+03    0.24371E-05   -0.21844E-04 11940   0.104E-01    0.170E-02
DAV:  11    -0.725598733454E+03    0.72808E-05   -0.64416E-05  9510   0.118E-01
   1 F= -.72559873E+03 E0= -.72559056E+03  d E =-.163437E-01
```

### The Fermi surface

Counting the electrons on the fine mesh at 300 K puts the Fermi level +29 meV from VASP's. The sheets are:

| Band | Share of the zone filled | States per eV and cell | Speed (10⁶ m/s) | Width (eV) |
| --- | --- | --- | --- | --- |
| 168 | 0.814 | 0.696 | 0.49 | 1.42 |
| 169 | 0.638 | 0.863 | 0.40 | 1.83 |
| 170 | 0.548 | 0.489 | 0.70 | 1.85 |

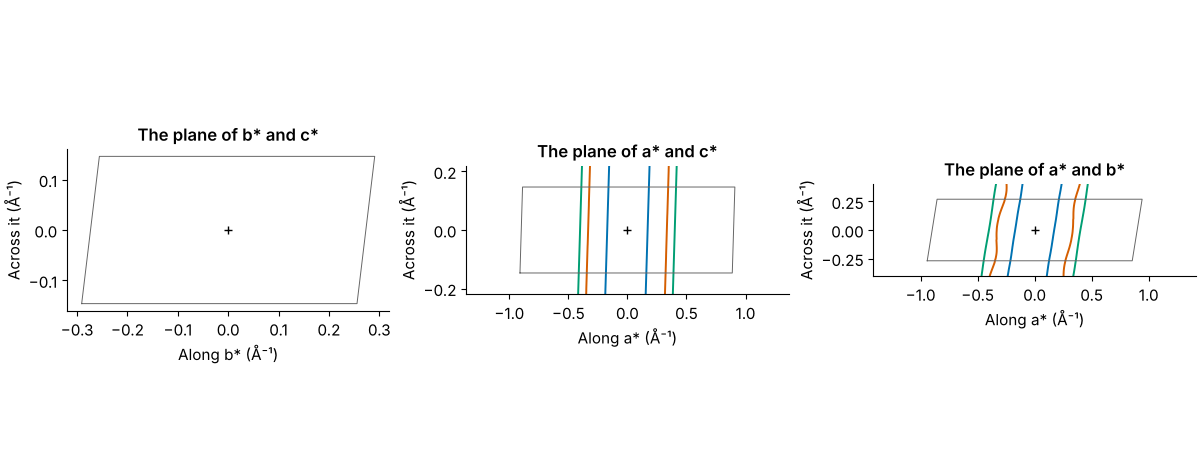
The Fermi surface of Ta5Sb4As5Se8N18 (S2), cut by three planes through Γ, which the cross marks. The grey outline is one cell of the reciprocal lattice, whose a*, b* and c* lie along the Cartesian directions (0.99, 0.15, 0.07), (0.00, 0.99, 0.12) and (0.00, 0.00, 1.00). A long, thin plane is stretched, so its two axes have different scales. No sheet crosses a plane that is empty. Colours tell the bands apart.

### Conduction

With one time τ between collisions, σ/τ = e² ∑ vv (−∂f/∂E) over a unit volume. At 300 K, in 10¹⁹ S/(m s), it is:

```
   10.055    -0.001     0.000
   -0.001     0.049     0.000
    0.000     0.000     0.000
```

Each principal value gives a plasma energy ħ√(σ/τε₀). With one free path λ instead, σ/λ is the same sum with each term over its speed. In 10¹⁴ S/m² it is:

```
    1.878     0.000     0.000
    0.000     0.012     0.000
    0.000     0.000     0.000
```

3 bands cross the Fermi level, with 0.051 states per eV and atom and a root mean square speed of 0.52×10⁶ m/s. The unscreened plasma energies along the principal axes are under 0.01, 0.15 and 2.2 eV. The product of the resistivity and the free path is 160×10⁻¹⁶ Ω m², the inverse of the mean σ/λ, which is for grains side by side.

| T (K) | Fermi level (meV) | States per eV and atom | σ/τ (S/(m s)) | σ/τ on the coarser mesh | S (μV/K) | S on the coarser mesh |
| --- | --- | --- | --- | --- | --- | --- |
| 300 | +29 | 0.0512 | 3.37×10¹⁹ | 3.39×10¹⁹ | −1.9 | +1.0 |
| 600 | +29 | 0.0521 | 3.35×10¹⁹ | 3.36×10¹⁹ | −1.8 | +3.1 |
| 900 | +29 | 0.0540 | 3.32×10¹⁹ | 3.30×10¹⁹ | −0.7 | +5.2 |

### Limits

The crystal conducts over twenty times better along (1.00, 0.00, 0.00) than across it. A metal so nearly one-dimensional is prone to a distortion or a spin wave that a larger cell would allow. Across that axis band transport hardly applies. Spin–orbit coupling, which is strong on Ta, may split bands and reshape the sheets. A mesh twice as coarse, on the same density, changes the mean σ/τ by under 1%, and a Fourier series smooths the places where bands cross. Spin–orbit coupling is left out. The time between collisions wasn't calculated, since that needs the coupling to phonons, so no resistivity is predicted. One time for all carriers often gives a metal's Seebeck coefficient the wrong sign.

## Electron–phonon coupling and superconductivity of Ta5Sb4As5Se8N18 in polymorph S2

Structure: S2 (P1), 40 atoms

Phonons scatter a metal's electrons between states at the Fermi level, and the strength λ of that scattering sets their extra mass and whether they pair. It is λ = N Σ ⟨|∂H/∂q|²⟩/ω², summed over the modes of a supercell, where N is its density of states for one spin, q is a mode's mass-weighted amplitude, and the mean is over pairs of states at the Fermi level.

The modes are sorted by frequency into groups. A group's modes are displaced together, each by A/ω with a random sign, so that the mean square change ΔH of the Hamiltonian is A² times the group's sum, apart from cross terms that average out over patterns of signs. A is set so that no atom moves by more than 0.04 Å. VASP calculates each arrangement forward and reversed. Its Hamiltonian is rebuilt among the states at rest within 2 eV of the Fermi level, from its levels and the overlaps of the smooth orbitals, and ΔH is half the difference of the two.

Gaussians stand for the Fermi surface, and their width is their standard deviation. S is the weighted sum of |ΔH|² over pairs of different states, and P their weight. Pairs that lie too close in wave vector for the supercell to tell apart have the rest of the weight, n² − P, where n is the mesh's own density of states. They take D, the variance of the states' own shifts. So the mean square is [S + (n² − P) D]/n², or S/P where P exceeds n².

The modes are those of the learned potential PET-MAD. The same runs correct their stiffness: r is DFT's restoring work on a group, −Σ F·u over the atoms' forces and displacements, over the potential's, which is A² for each mode. A group's coupling is then λ = N × mean square/(A² r), and its frequency is the potential's times √r.

### The density of states

The electron density of the primitive cell of 40 atoms was converged on a mesh of 7×2×2, in r²SCAN+rVV10:

```
ENCUT = 500
EDIFF = 4e-06
NBANDS = 205
ISMEAR = 0
SIGMA = 0.15
METAGGA = R2SCAN
LUSE_VDW = True
BPARAM = 11.95
CPARAM = 0.0093
ISYM = -1
```

```
       N       E                     dE             d eps       ncg     rms          rms(c)
DAV:   1    -0.715488943480E+03   -0.71549E+03   -0.10999E+01 10065   0.171E+01    0.761E+01
DAV:   2    -0.715461320414E+03    0.27623E-01   -0.52447E-01 11100   0.520E+00    0.497E+01
DAV:   3    -0.715479687234E+03   -0.18367E-01   -0.24734E-01 10980   0.270E+00    0.268E+00
DAV:   4    -0.715467703875E+03    0.11983E-01   -0.54770E-02 10785   0.176E+00    0.498E-01
DAV:   5    -0.715467636423E+03    0.67452E-04   -0.20111E-02 10680   0.550E-01    0.485E-01
DAV:   6    -0.715467301866E+03    0.33456E-03   -0.39582E-03  9900   0.412E-01    0.246E-01
DAV:   7    -0.715467263756E+03    0.38109E-04   -0.73481E-04 10035   0.184E-01    0.474E-02
DAV:   8    -0.715467257081E+03    0.66752E-05   -0.22655E-04  9735   0.731E-02    0.365E-02
DAV:   9    -0.715467249808E+03    0.72736E-05   -0.66019E-05  7815   0.672E-02    0.159E-02
DAV:  10    -0.715467246544E+03    0.32633E-05   -0.33826E-05  6300   0.506E-02
   1 F= -.71546725E+03 E0= -.71546086E+03  d E =-.127739E-01
 E-fermi :   2.8599
```

With that density and the kinetic-energy density held, the levels were found again on a mesh of 14×5×3, where the electrons fill them to 2.9073 eV. That mesh gives:

| Gaussians' width (eV) | States per eV, spin and cell at the Fermi level |
| --- | --- |
| 0.05 | 1.3448 |
| 0.1 | 1.2757 |
| 0.15 | 1.1867 |
| 0.2 | 1.1668 |
| 0.3 | 1.3506 |

With Gaussians of 0.1 eV, from −1 to +1 eV about the Fermi level in steps of 0.05 eV, it is:

```
7.367 7.063 7.013 6.947 6.632 6.030 5.238 4.374 3.578 3.007 2.712 2.529 2.226 1.754 1.285 1.018 1.001 1.125 1.248 1.298 1.276 1.210 1.125 1.037 0.957 0.895 0.851 0.828 0.870 1.083 1.545 2.159 2.666 2.838 2.698 2.516 2.577 2.965 3.530 4.037 4.361
```

λ and the Sommerfeld coefficient take the density of states at 0.15 eV, 0.059 per eV and atom. The carriers' calculation, which interpolates the bands, has 0.051 at 300 K, a difference that isn't counted in the bars.

### The main supercell, of 80 atoms

Its vectors are 7.09, 11.71 and 21.53 Å long. The potential's phonons, in THz, are:

```
3.36i 0.74i 0.42i 0.37 0.43 0.49 0.64 0.66 0.71 0.75 0.80 0.89 0.96 0.98 0.99 1.01
1.04 1.05 1.09 1.14 1.26 1.28 1.31 1.34 1.39 1.41 1.46 1.53 1.54 1.55 1.57 1.58
1.59 1.62 1.66 1.70 1.72 1.76 1.78 1.80 1.84 1.85 1.85 1.87 1.88 1.95 1.99 2.06
2.07 2.11 2.13 2.16 2.17 2.21 2.26 2.27 2.29 2.32 2.35 2.39 2.41 2.42 2.43 2.48
2.50 2.59 2.63 2.63 2.65 2.69 2.69 2.70 2.76 2.76 2.85 2.88 2.88 2.88 2.91 2.98
3.04 3.09 3.11 3.12 3.17 3.17 3.17 3.28 3.38 3.39 3.39 3.48 3.56 3.57 3.63 3.64
3.68 3.69 3.71 3.77 3.77 3.83 3.85 3.88 3.93 3.99 4.02 4.05 4.12 4.15 4.25 4.32
4.36 4.41 4.42 4.45 4.46 4.49 4.51 4.53 4.53 4.55 4.56 4.60 4.62 4.63 4.64 4.66
4.67 4.68 4.73 4.74 4.74 4.79 4.81 4.84 4.87 4.88 4.89 4.95 4.97 5.00 5.01 5.03
5.05 5.08 5.12 5.12 5.16 5.17 5.20 5.21 5.23 5.27 5.28 5.28 5.31 5.32 5.35 5.39
5.47 5.48 5.51 5.62 5.66 5.72 5.74 5.81 5.82 5.86 5.96 6.01 6.06 6.07 6.08 6.10
6.25 6.28 6.32 6.36 6.58 6.60 6.61 6.66 6.67 6.68 6.70 6.80 6.83 6.85 6.99 7.01
7.06 7.32 7.34 7.36 7.58 7.78 7.89 11.86 12.06 12.35 12.58 12.89 12.95 13.43 14.29 14.35
14.70 16.30 16.34 16.65 17.35 18.52 19.17 19.62 20.11 21.12 21.82 22.06 22.64 23.90 24.15 69.97
70.01 70.16 70.16 70.28 70.31 70.39 70.42 70.44 70.48 70.48 70.51 70.53 70.56
```

| Group | Modes | From (THz) | To (THz) | Geometric mean (THz) | Share on N | Share on As | Share on Se | Share on Sb | Share on Ta |
| --- | --- | --- | --- | --- | --- | --- | --- | --- | --- |
| 1 | 23 | 0.37 | 1.41 | 0.90 | 0.60 | 0.10 | 0.11 | 0.15 | 0.04 |
| 2 | 65 | 1.46 | 3.39 | 2.30 | 0.44 | 0.11 | 0.15 | 0.14 | 0.17 |
| 3 | 108 | 3.48 | 7.89 | 5.13 | 0.26 | 0.18 | 0.32 | 0.09 | 0.15 |
| 4 | 24 | 11.86 | 24.15 | 16.68 | 0.96 | 0.00 | 0.01 | 0.00 | 0.03 |
| 5 | 14 | 69.97 | 70.56 | 70.34 | 1.00 | 0.00 | 0.00 | 0.00 | 0.00 |

At rest, on a 4×2×2 mesh of 8 distinct wave vectors, VASP gave the lines below. Each batch of displaced runs had its own run at rest, so n and P can differ in their last digits from those shown.

```
       N       E                     dE             d eps       ncg     rms          rms(c)
DAV:   1    -0.143115422761E+04   -0.14312E+04   -0.21880E+01 11760   0.172E+01    0.108E+02
DAV:   2    -0.143092552166E+04    0.22871E+00   -0.18409E+00 12105   0.809E+00    0.706E+01
DAV:   3    -0.143099152198E+04   -0.66000E-01   -0.72793E-01 13020   0.449E+00    0.276E+00
DAV:   4    -0.143095797101E+04    0.33551E-01   -0.19215E-01 12750   0.228E+00    0.885E-01
DAV:   5    -0.143095935753E+04   -0.13865E-02   -0.68443E-02 12615   0.912E-01    0.106E+00
DAV:   6    -0.143095980469E+04   -0.44716E-03   -0.10711E-02 12180   0.579E-01    0.342E-01
DAV:   7    -0.143095907221E+04    0.73248E-03   -0.38584E-03 11895   0.364E-01    0.309E-01
DAV:   8    -0.143095915893E+04   -0.86720E-04   -0.21028E-03 11820   0.234E-01    0.931E-02
DAV:   9    -0.143095920108E+04   -0.42149E-04   -0.95489E-04 11115   0.135E-01    0.462E-02
DAV:  10    -0.143095921980E+04   -0.18722E-04   -0.42894E-04  7905   0.767E-02    0.295E-02
DAV:  11    -0.143095920496E+04    0.14838E-04   -0.18756E-04  9540   0.135E-01    0.123E-02
DAV:  12    -0.143095920670E+04   -0.17352E-05   -0.84337E-05  8475   0.590E-02    0.146E-02
DAV:  13    -0.143095920829E+04   -0.15973E-05   -0.18369E-05  6195   0.448E-02
   1 F= -.14309592E+04 E0= -.14309252E+04  d E =-.681098E-01
 E-fermi :   2.9687
```

The root mean square force is 0.032 eV/Å. The levels within 0.45 eV of the Fermi level, measured from it, are:

```
(0.125, −0.25, −0.25): −0.432 0.068
(0.125, −0.25, 0.25): −0.432 0.068
(0.125, 0.25, −0.25): −0.431 0.067
(0.125, 0.25, 0.25): −0.431 0.068
(0.375, −0.25, −0.25): −0.096 0.369
(0.375, −0.25, 0.25): −0.096 0.369
(0.375, 0.25, −0.25): −0.043 0.374
(0.375, 0.25, 0.25): −0.043 0.374
```

With Gaussians of 0.15 eV this mesh has n = 2.4736 states per eV and spin, and its pairs of different states have the weight P = 0.4427 per eV².

As an example of the elements, these are the sizes in meV of pattern 1's ΔH among the levels nearest the Fermi level at (0.375, 0.25, 0.25), which lie at −0.679, −0.619, −0.560, −0.043, 0.374 and 0.589 eV:

```
Group 1
   0.35    0.33    0.05    0.30    0.72    0.41
   0.33    1.85    1.44    1.02    0.37    0.56
   0.05    1.44    2.85    0.69    0.47    0.51
   0.30    1.02    0.69    1.05    0.23    0.48
   0.72    0.37    0.47    0.23    3.35    1.61
   0.41    0.56    0.51    0.48    1.61    0.20
Group 2
   2.19    3.38    1.23    2.13    1.65    0.85
   3.38    6.06    5.24   13.54    2.06    0.39
   1.23    5.24    1.00    6.73    1.53    2.60
   2.13   13.54    6.73    4.35    0.67    1.50
   1.65    2.06    1.53    0.67    4.75    3.75
   0.85    0.39    2.60    1.50    3.75    5.20
Group 3
  10.59    1.30    4.53    3.17    0.79    2.08
   1.30    5.96    8.94    4.01    0.86    2.01
   4.53    8.94    1.93    3.40    1.57    3.68
   3.17    4.01    3.40   18.16    3.78    2.10
   0.79    0.86    1.57    3.78    0.35    3.57
   2.08    2.01    3.68    2.10    3.57    9.65
Group 4
   1.22    2.93    0.90    2.16    1.35    3.19
   2.93    7.30    3.34    3.58    2.69    4.32
   0.90    3.34    0.81    0.61    1.59    1.43
   2.16    3.58    0.61    3.14    1.90    4.74
   1.35    2.69    1.59    1.90    4.30    0.65
   3.19    4.32    1.43    4.74    0.65    1.66
Group 5
   0.25    0.15    0.08    0.15    0.08    0.24
   0.15    0.80    0.41    0.23    0.29    0.15
   0.08    0.41    0.15    0.08    0.25    0.20
   0.15    0.23    0.08    0.90    0.06    0.15
   0.08    0.29    0.25    0.06    0.01    0.38
   0.24    0.15    0.20    0.15    0.38    0.16
```

Pattern 1. VASP's last line for each group, forward and then reversed:

```
   1 F= -.14309584E+04 E0= -.14309244E+04  d E =-.679411E-01
   1 F= -.14309587E+04 E0= -.14309246E+04  d E =-.683111E-01
   1 F= -.14309528E+04 E0= -.14309183E+04  d E =-.688797E-01
   1 F= -.14309516E+04 E0= -.14309178E+04  d E =-.675682E-01
   1 F= -.14309271E+04 E0= -.14308912E+04  d E =-.718553E-01
   1 F= -.14309326E+04 E0= -.14309005E+04  d E =-.641847E-01
   1 F= -.14309148E+04 E0= -.14308798E+04  d E =-.701411E-01
   1 F= -.14309166E+04 E0= -.14308836E+04  d E =-.660711E-01
   1 F= -.14292229E+04 E0= -.14291889E+04  d E =-.680837E-01
   1 F= -.14290607E+04 E0= -.14290266E+04  d E =-.681625E-01
```

| Group | A² (meV) | DFT's work (meV) | S (meV²/eV²) | D (meV²) | Mean square (meV²) | Its λ |
| --- | --- | --- | --- | --- | --- | --- |
| 1 | 0.0438 | 1.68 | 0.045 | 0.413 | 0.390 | 0.0112 |
| 2 | 0.1965 | 14.74 | 3.507 | 4.100 | 4.377 | 0.0468 |
| 3 | 0.6235 | 62.17 | 2.979 | 92.792 | 86.576 | 0.3548 |
| 4 | 3.5201 | 86.75 | 4.269 | 25.451 | 24.310 | 0.0156 |
| 5 | 231.1536 | 3686.45 | 0.005 | 0.036 | 0.034 | 0.0000 |

Pattern 2. VASP's last line for each group, forward and then reversed:

```
   1 F= -.14309584E+04 E0= -.14309243E+04  d E =-.680928E-01
   1 F= -.14309584E+04 E0= -.14309243E+04  d E =-.681788E-01
   1 F= -.14309564E+04 E0= -.14309222E+04  d E =-.682948E-01
   1 F= -.14309562E+04 E0= -.14309222E+04  d E =-.679576E-01
   1 F= -.14309242E+04 E0= -.14308923E+04  d E =-.637355E-01
   1 F= -.14309230E+04 E0= -.14308868E+04  d E =-.724160E-01
   1 F= -.14309095E+04 E0= -.14308757E+04  d E =-.676368E-01
   1 F= -.14309105E+04 E0= -.14308762E+04  d E =-.686902E-01
   1 F= -.14286327E+04 E0= -.14285986E+04  d E =-.681490E-01
   1 F= -.14287454E+04 E0= -.14287113E+04  d E =-.681185E-01
```

| Group | A² (meV) | DFT's work (meV) | S (meV²/eV²) | D (meV²) | Mean square (meV²) | Its λ |
| --- | --- | --- | --- | --- | --- | --- |
| 1 | 0.0376 | 1.46 | 0.030 | 0.026 | 0.029 | 0.0010 |
| 2 | 0.0819 | 5.55 | 0.356 | 0.277 | 0.315 | 0.0081 |
| 3 | 0.7397 | 75.70 | 1.827 | 144.115 | 133.988 | 0.4628 |
| 4 | 3.8714 | 98.86 | 9.554 | 6.898 | 7.960 | 0.0046 |
| 5 | 288.3961 | 4608.95 | 0.010 | 0.406 | 0.379 | 0.0000 |

Pattern 3. VASP's last line for each group, forward and then reversed:

```
   1 F= -.14309587E+04 E0= -.14309245E+04  d E =-.683075E-01
   1 F= -.14309585E+04 E0= -.14309245E+04  d E =-.678865E-01
   1 F= -.14309548E+04 E0= -.14309208E+04  d E =-.678432E-01
   1 F= -.14309547E+04 E0= -.14309205E+04  d E =-.684029E-01
   1 F= -.14309360E+04 E0= -.14309014E+04  d E =-.692019E-01
   1 F= -.14309370E+04 E0= -.14309034E+04  d E =-.672129E-01
   1 F= -.14309058E+04 E0= -.14308721E+04  d E =-.673256E-01
   1 F= -.14309044E+04 E0= -.14308699E+04  d E =-.689999E-01
   1 F= -.14281706E+04 E0= -.14281365E+04  d E =-.680400E-01
   1 F= -.14284252E+04 E0= -.14283911E+04  d E =-.681901E-01
```

| Group | A² (meV) | DFT's work (meV) | S (meV²/eV²) | D (meV²) | Mean square (meV²) | Its λ |
| --- | --- | --- | --- | --- | --- | --- |
| 1 | 0.0327 | 1.73 | 0.030 | 0.376 | 0.354 | 0.0136 |
| 2 | 0.1261 | 9.79 | 1.285 | 2.447 | 2.480 | 0.0413 |
| 3 | 0.4882 | 48.29 | 2.610 | 15.938 | 15.212 | 0.0796 |
| 4 | 4.2185 | 108.33 | 8.522 | 6.034 | 6.990 | 0.0037 |
| 5 | 337.6170 | 5413.00 | 0.011 | 0.046 | 0.045 | 0.0000 |

Here N = 2 × 1.1867 = 2.3733 per eV, which is kept at every width. Averaged over the patterns:

| Group | r | Frequency times √r (THz) | λ at 0.05 eV | λ at 0.1 eV | λ at 0.15 eV | λ at 0.2 eV | λ at 0.3 eV |
| --- | --- | --- | --- | --- | --- | --- | --- |
| 1 | 1.884 | 1.23 | 0.0049 | 0.0058 | 0.0086 | 0.0138 | 0.0156 |
| 2 | 1.130 | 2.45 | 0.0127 | 0.0141 | 0.0320 | 0.0817 | 0.1237 |
| 3 | 0.929 | 4.95 | 0.2737 | 0.2788 | 0.2991 | 0.3010 | 0.1868 |
| 4 | 1.054 | 17.12 | 0.0065 | 0.0068 | 0.0080 | 0.0105 | 0.0112 |
| 5 | 1.142 | 75.16 | 0.0000 | 0.0000 | 0.0000 | 0.0000 | 0.0000 |
| Sum |  |  | 0.2978 | 0.3055 | 0.3477 | 0.4069 | 0.3372 |

### The small supercell, of 40 atoms

Its vectors are 3.55, 11.71 and 21.53 Å long. The potential's phonons, in THz, are:

```
0.74i 0.37 0.43 0.49 0.66 0.71 0.75 0.89 0.96 0.98 0.99 1.05 1.09 1.14 1.26 1.31
1.39 1.46 1.53 1.54 1.57 1.59 1.70 1.76 1.80 1.84 1.85 1.88 2.11 2.13 2.17 2.26
2.27 2.35 2.39 2.42 2.48 2.63 2.69 2.70 2.76 2.88 3.12 3.17 3.17 3.28 3.38 3.39
3.57 3.64 3.69 3.71 3.77 3.85 3.93 4.02 4.25 4.32 4.41 4.46 4.49 4.53 4.56 4.62
4.64 4.67 4.73 4.74 4.87 4.97 5.00 5.05 5.12 5.16 5.20 5.23 5.28 5.31 5.40 5.47
5.72 5.74 5.81 5.96 6.06 6.07 6.08 6.25 6.32 6.60 6.68 6.80 6.99 7.06 7.34 7.58
7.78 7.89 12.06 12.58 12.95 14.29 16.30 16.34 16.65 19.62 20.11 21.12 21.82 22.64 70.01 70.16
70.32 70.44 70.48 70.52 70.56
```

| Group | Modes | From (THz) | To (THz) | Geometric mean (THz) | Share on N | Share on As | Share on Se | Share on Sb | Share on Ta |
| --- | --- | --- | --- | --- | --- | --- | --- | --- | --- |
| 1 | 13 | 0.37 | 1.14 | 0.76 | 0.54 | 0.15 | 0.11 | 0.16 | 0.04 |
| 2 | 28 | 1.26 | 2.88 | 1.97 | 0.46 | 0.11 | 0.14 | 0.13 | 0.15 |
| 3 | 56 | 3.12 | 7.89 | 4.94 | 0.27 | 0.16 | 0.31 | 0.10 | 0.15 |
| 4 | 12 | 12.06 | 22.64 | 16.82 | 0.96 | 0.00 | 0.01 | 0.00 | 0.03 |
| 5 | 7 | 70.01 | 70.56 | 70.36 | 1.00 | 0.00 | 0.00 | 0.00 | 0.00 |

At rest, on a 7×2×2 mesh of 14 distinct wave vectors, VASP gave the lines below. Each batch of displaced runs had its own run at rest, so n and P can differ in their last digits from those shown.

```
       N       E                     dE             d eps       ncg     rms          rms(c)
DAV:   1    -0.715548457442E+03   -0.71555E+03   -0.11164E+01  9960   0.168E+01    0.753E+01
DAV:   2    -0.715459505445E+03    0.88952E-01   -0.65170E-01 10440   0.664E+00    0.474E+01
DAV:   3    -0.715498631614E+03   -0.39126E-01   -0.32826E-01 10980   0.379E+00    0.137E+00
DAV:   4    -0.715467084186E+03    0.31547E-01   -0.10997E-01 10155   0.237E+00    0.586E-01
DAV:   5    -0.715467676818E+03   -0.59263E-03   -0.31053E-02 11010   0.760E-01    0.589E-01
DAV:   6    -0.715467470952E+03    0.20587E-03   -0.47032E-03 10410   0.418E-01    0.232E-01
DAV:   7    -0.715467247646E+03    0.22331E-03   -0.13277E-03  9765   0.243E-01    0.114E-01
DAV:   8    -0.715467250236E+03   -0.25907E-05   -0.42083E-04  9630   0.154E-01    0.987E-02
DAV:   9    -0.715467249290E+03    0.94617E-06   -0.15585E-04  9720   0.632E-02    0.181E-02
DAV:  10    -0.715467246330E+03    0.29602E-05   -0.57228E-05  7350   0.416E-02    0.797E-03
DAV:  11    -0.715467246028E+03    0.30222E-06   -0.15260E-05  6105   0.444E-02
   1 F= -.71546725E+03 E0= -.71546085E+03  d E =-.127877E-01
 E-fermi :   2.8594
```

The root mean square force is 0.057 eV/Å. The levels within 0.45 eV of the Fermi level, measured from it, are:

```
(0, 0.25, −0.25): −0.376 0.270
(0, 0.25, 0.25): −0.376 0.270
(0.143, −0.25, −0.25): −0.344 0.192
(0.143, −0.25, 0.25): −0.344 0.192
(0.143, 0.25, −0.25): −0.342 0.165
(0.143, 0.25, 0.25): −0.342 0.165
(0.286, −0.25, −0.25): −0.410 −0.177
(0.286, −0.25, 0.25): −0.410 −0.177
(0.286, 0.25, −0.25): −0.173
(0.286, 0.25, 0.25): −0.172
```

With Gaussians of 0.15 eV this mesh has n = 0.9211 states per eV and spin, and its pairs of different states have the weight P = 0.2020 per eV².

As an example of the elements, these are the sizes in meV of pattern 1's ΔH among the levels nearest the Fermi level at (0.143, 0.25, −0.25), which lie at −0.783, −0.651, −0.492, −0.342, 0.165 and 0.923 eV:

```
Group 1
   0.95    0.32    0.19    0.36    0.45    1.51
   0.32    0.35    0.21    0.30    0.25    1.09
   0.19    0.21    0.60    0.45    0.50    1.35
   0.36    0.30    0.45    0.75    0.54    0.92
   0.45    0.25    0.50    0.54    0.05    0.82
   1.51    1.09    1.35    0.92    0.82    1.10
Group 2
   3.30    4.46    4.39    2.96    3.18    1.96
   4.46    0.35    1.37    2.68    2.10    3.98
   4.39    1.37    4.55    2.89    1.68    2.27
   2.96    2.68    2.89    5.50    4.77    2.32
   3.18    2.10    1.68    4.77    1.35    2.49
   1.96    3.98    2.27    2.32    2.49    0.09
Group 3
   2.91    1.61    7.45    2.02    4.98    6.97
   1.61   10.45   24.67    2.18    4.19    2.17
   7.45   24.67    0.12    9.57    6.73    4.89
   2.02    2.18    9.57   17.14    9.93    4.09
   4.98    4.19    6.73    9.93   14.93    4.74
   6.97    2.17    4.89    4.09    4.74    8.06
Group 4
   8.46    2.92    5.85    7.46    4.61    2.33
   2.92    6.40    2.48    4.98    5.19    5.68
   5.85    2.48    8.16   11.99    4.58    6.05
   7.46    4.98   11.99    3.27    3.85    6.02
   4.61    5.19    4.58    3.85    4.26    2.23
   2.33    5.68    6.05    6.02    2.23   15.45
Group 5
   0.84    0.51    0.30    0.29    0.06    0.23
   0.51    0.16    0.29    0.35    0.10    0.32
   0.30    0.29    0.70    0.33    0.13    0.31
   0.29    0.35    0.33    1.40    0.14    0.13
   0.06    0.10    0.13    0.14    0.56    0.44
   0.23    0.32    0.31    0.13    0.44    1.07
```

Pattern 1. VASP's last line for each group, forward and then reversed:

```
   1 F= -.71546813E+03 E0= -.71546177E+03  d E =-.127175E-01
   1 F= -.71546571E+03 E0= -.71545927E+03  d E =-.128728E-01
   1 F= -.71546386E+03 E0= -.71545688E+03  d E =-.139636E-01
   1 F= -.71546694E+03 E0= -.71546110E+03  d E =-.116892E-01
   1 F= -.71543711E+03 E0= -.71543095E+03  d E =-.123145E-01
   1 F= -.71544284E+03 E0= -.71543606E+03  d E =-.135599E-01
   1 F= -.71543704E+03 E0= -.71543104E+03  d E =-.119968E-01
   1 F= -.71543234E+03 E0= -.71542548E+03  d E =-.137050E-01
   1 F= -.71365057E+03 E0= -.71364421E+03  d E =-.127252E-01
   1 F= -.71364562E+03 E0= -.71363923E+03  d E =-.127795E-01
```

| Group | A² (meV) | DFT's work (meV) | S (meV²/eV²) | D (meV²) | Mean square (meV²) | Its λ |
| --- | --- | --- | --- | --- | --- | --- |
| 1 | 0.0294 | 0.57 | 0.036 | 0.169 | 0.172 | 0.0045 |
| 2 | 0.1192 | 3.62 | 3.358 | 43.706 | 37.259 | 0.3447 |
| 3 | 1.0925 | 57.49 | 12.653 | 99.425 | 90.672 | 0.1064 |
| 4 | 5.0459 | 64.99 | 4.640 | 43.328 | 38.483 | 0.0086 |
| 5 | 461.7107 | 3700.68 | 0.004 | 0.121 | 0.097 | 0.0000 |

Pattern 2. VASP's last line for each group, forward and then reversed:

```
   1 F= -.71546709E+03 E0= -.71546061E+03  d E =-.129585E-01
   1 F= -.71546701E+03 E0= -.71546071E+03  d E =-.126104E-01
   1 F= -.71546579E+03 E0= -.71545930E+03  d E =-.129721E-01
   1 F= -.71546628E+03 E0= -.71545998E+03  d E =-.125967E-01
   1 F= -.71544180E+03 E0= -.71543411E+03  d E =-.153930E-01
   1 F= -.71545094E+03 E0= -.71544568E+03  d E =-.105177E-01
   1 F= -.71542979E+03 E0= -.71542288E+03  d E =-.138207E-01
   1 F= -.71543355E+03 E0= -.71542764E+03  d E =-.118085E-01
   1 F= -.71407834E+03 E0= -.71407191E+03  d E =-.128688E-01
   1 F= -.71414005E+03 E0= -.71413372E+03  d E =-.126487E-01
```

| Group | A² (meV) | DFT's work (meV) | S (meV²/eV²) | D (meV²) | Mean square (meV²) | Its λ |
| --- | --- | --- | --- | --- | --- | --- |
| 1 | 0.0158 | 0.24 | 0.007 | 0.740 | 0.573 | 0.0280 |
| 2 | 0.0807 | 2.43 | 0.339 | 2.082 | 1.986 | 0.0271 |
| 3 | 0.8614 | 44.08 | 15.251 | 194.299 | 166.026 | 0.2472 |
| 4 | 5.9027 | 71.19 | 9.280 | 76.784 | 69.445 | 0.0133 |
| 5 | 345.2736 | 2757.64 | 0.003 | 0.364 | 0.281 | 0.0000 |

Pattern 3. VASP's last line for each group, forward and then reversed:

```
   1 F= -.71546658E+03 E0= -.71546022E+03  d E =-.127210E-01
   1 F= -.71546726E+03 E0= -.71546083E+03  d E =-.128452E-01
   1 F= -.71546421E+03 E0= -.71545770E+03  d E =-.130135E-01
   1 F= -.71546569E+03 E0= -.71545940E+03  d E =-.125826E-01
   1 F= -.71544892E+03 E0= -.71544226E+03  d E =-.133287E-01
   1 F= -.71544755E+03 E0= -.71544133E+03  d E =-.124325E-01
   1 F= -.71543354E+03 E0= -.71542769E+03  d E =-.117058E-01
   1 F= -.71542898E+03 E0= -.71542202E+03  d E =-.139237E-01
   1 F= -.71388493E+03 E0= -.71387858E+03  d E =-.127149E-01
   1 F= -.71388232E+03 E0= -.71387587E+03  d E =-.128996E-01
```

| Group | A² (meV) | DFT's work (meV) | S (meV²/eV²) | D (meV²) | Mean square (meV²) | Its λ |
| --- | --- | --- | --- | --- | --- | --- |
| 1 | 0.0285 | 0.74 | 0.013 | 0.121 | 0.108 | 0.0029 |
| 2 | 0.1466 | 4.39 | 0.243 | 5.615 | 4.561 | 0.0343 |
| 3 | 0.7770 | 40.15 | 1.600 | 71.189 | 56.092 | 0.0926 |
| 4 | 5.6020 | 71.97 | 8.515 | 42.662 | 42.541 | 0.0086 |
| 5 | 401.8945 | 3219.65 | 0.010 | 0.212 | 0.174 | 0.0000 |

Here N = 1 × 1.1867 = 1.1867 per eV, which is kept at every width. Averaged over the patterns:

| Group | r | Frequency times √r (THz) | λ at 0.05 eV | λ at 0.1 eV | λ at 0.15 eV | λ at 0.2 eV | λ at 0.3 eV |
| --- | --- | --- | --- | --- | --- | --- | --- |
| 1 | 1.540 | 0.95 | 0.0162 | 0.0151 | 0.0118 | 0.0080 | 0.0058 |
| 2 | 1.077 | 2.04 | 0.1019 | 0.1207 | 0.1354 | 0.1072 | 0.0634 |
| 3 | 0.925 | 4.75 | 0.0621 | 0.0965 | 0.1487 | 0.1455 | 0.1043 |
| 4 | 1.050 | 17.23 | 0.0042 | 0.0072 | 0.0102 | 0.0102 | 0.0099 |
| 5 | 1.143 | 75.23 | 0.0000 | 0.0000 | 0.0000 | 0.0000 | 0.0000 |
| Sum |  |  | 0.1844 | 0.2395 | 0.3060 | 0.2708 | 0.1835 |

### The coupling and the temperature

| Gaussians' width (eV) | States per eV and atom at the Fermi level | λ in 80 atoms, at a fixed density of states | λ in 40 atoms, at a fixed density of states |
| --- | --- | --- | --- |
| 0.05 | 0.0672 | 0.298 | 0.184 |
| 0.1 | 0.0638 | 0.305 | 0.240 |
| 0.15 | 0.0593 | 0.348 | 0.306 |
| 0.2 | 0.0583 | 0.407 | 0.271 |
| 0.3 | 0.0675 | 0.337 | 0.183 |

The main supercell's patterns give 0.428, 0.476 and 0.138 at 0.15 eV, and their mean is λ = 0.348. Each group's standard deviation over the patterns, as a share of its mean and pooled over the supercells, is 1.01, 1.05, 0.62, 0.61 and 1.00. Times its part of λ and over √3, these give 0.0050, 0.0195, 0.1069, 0.0028 and 0.0000, which in quadrature are the sampling error. The other errors are the difference from the smaller supercell, the average's largest change over the widths at which its mesh keeps half its density of states, and the density of states' largest change with the width:

| Sampling | Difference from the smaller cell, its sampling included | Gaussians' width in the average | In the density of states | In quadrature |
| --- | --- | --- | --- | --- |
| 0.109 | 0.042 | 0.059 | 0.048 | 0.139 |

At 47.99 K for each THz the groups' frequencies are 59, 117, 237, 822 and 3607 K. Weighted by their parts of λ, their logarithmic mean is ω_log = 221 K and their root mean square is ω₂ = 256 K.

Allen and Dynes's formula is Tc = f₁ f₂ (ω_log/1.2) exp[−1.04 (1 + λ)/(λ − μ* (1 + 0.62 λ))], with f₁ = [1 + (λ/(2.46 (1 + 3.8 μ*)))^(3/2)]^(1/3) and f₂ = 1 + (ω₂/ω_log − 1) λ²/(λ² + (1.82 (1 + 6.3 μ*) ω₂/ω_log)²). It is zero where the denominator isn't positive. For μ* = 0.1 the denominator is 0.226, f₁ = 1.011 and f₂ = 1.002. In K, at λ and at the two ends of its bar:

| Coulomb repulsion μ*, a setting | At λ = 0.35 | At λ = 0.21 | At λ = 0.49 |
| --- | --- | --- | --- |
| 0 | 3.3 | 0.45 | 8.0 |
| 0.1 | 0.38 | under 0.01 | 2.5 |
| 0.13 | 0.12 | under 0.01 | 1.4 |
| 0.16 | 0.02 | under 0.01 | 0.73 |

The electrons' heat capacity is γT, with γ = (π²k²/3) × 0.0593 per eV and atom × (1 + λ) = 0.188 mJ/K² for a mole of atoms.

The density's relative error, 0.138, moves both factors, and λ's other errors come to 0.131, so γ's bar is 0.140 × √(0.131² + [0.138 × (1 + 2λ)]²) = 0.038 mJ/K². The smaller supercell has ω_log = 154 K.

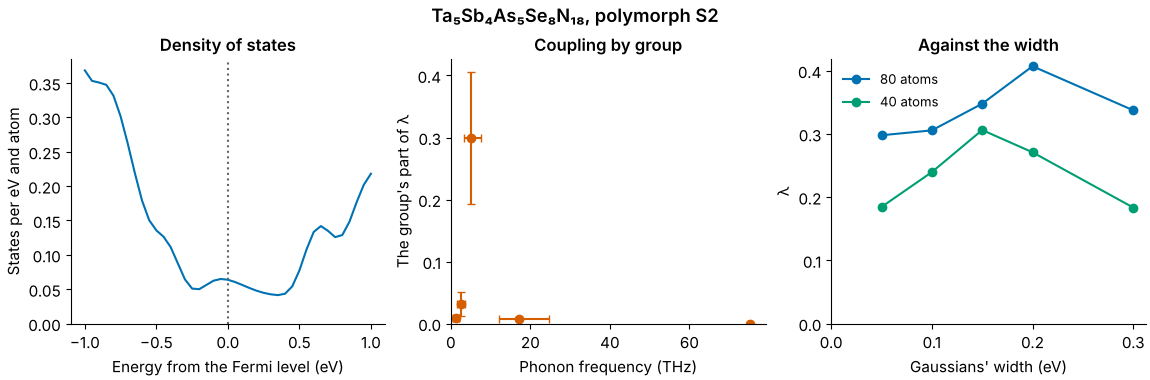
The density of states of both spins, with Gaussians of 0.1 eV (left). Each group of phonons' part of the coupling λ in the main supercell, with its range of frequencies and its sampling error (middle). The whole of λ against the width of the Gaussians that stand for the Fermi surface, at a fixed density of states (right).

### Limits

The carriers' calculation finds plasma energies of 0.00, 0.15 and 2.22 eV, so the Fermi surface is nearly flat sheets, which nest. Such a metal's coupling can drive a distortion in place of pairing, its λ need not converge as the Gaussians narrow, and the isotropic theory doesn't hold for it.

So λ, the mean phonon, the Sommerfeld coefficient and the temperatures are all formal, for an undistorted metal without moments.

The strongest group's part scatters by 62% between patterns, pooled over the 6 patterns of both supercells. The main supercell's 3 can't average that out. So λ may be well off in either direction.

The main supercell holds 2 of the phonons' wave vectors, and the smaller one Γ alone. In the smaller one, pairs of different states have 24% of the weight, against 7% in the main one, and the states' own shifts stand in for the rest. The smaller one's mesh has no level within 0.16 eV of the Fermi level.

The Coulomb repulsion μ* wasn't calculated, so the temperature is given for several settings, and always with the same mean phonon.

Every mode takes its group's mean correction to the stiffness, though the coupling itself softens the modes that couple most. Using the mean therefore tends to underestimate λ, which no bar covers.

The theory is isotropic and harmonic. Spin polarisation, spin fluctuations and spin–orbit coupling are left out, and no bar covers those or the functional's error.

Relaxed in PET-MAD the atoms moved by up to 0.73 Å, so its curvatures were taken at DFT's positions.

Modes that are imaginary or under 0.25 THz in PET-MAD, which need not be so in DFT, are left out: 3 of the supercell's 237.

### Wall time and hardware

Phonons by finite displacements in PET-MAD, supercells of 80 and 40 atoms: 106 s of wall time on 16 virtual x86-64 CPUs (AMD EPYC), loading included
VASP, r²SCAN+rVV10, 40 atoms on 105 wave vectors: 2457 s of wall time on 60 virtual x86-64 CPUs
VASP, r²SCAN+rVV10, displaced supercell of 80 atoms on 8 wave vectors: a median of 782 s of wall time each over 30 runs, on 60 virtual x86-64 CPUs
VASP, r²SCAN+rVV10, displaced supercell of 40 atoms on 14 wave vectors: a median of 336 s of wall time each over 30 runs, on 60 virtual x86-64 CPUs

